# Simulated properties of Yb4Pb3Se3N12, polymorph S42

The nominal charges in Yb4Pb3Se3N12 are Yb +3, Pb +4, Se +4 and N -3. A structure search gave the polymorphs and their orderings their names. “The learned potential” is the interatomic potential of that search. PET-MAD and PET-OMat are open learned potentials, and are named wherever they're used. Our DFT code, like VASP, is a plane-wave DFT code. These logs supplement a report on the compound, whose other calculations supply the inputs that aren't derived here.

S42, an ordered state, as partly relaxed in r²SCAN+rVV10 with no U, in fractional coordinates:
P1; a 3.903, b 4.699, c 27.263, α 94.8, β 90.1, γ 90.1
Yb 0.750 0.051 0.860
Yb 0.265 0.192 0.138
Yb 0.251 0.572 0.902
Yb 0.764 0.670 0.092
Pb 0.757 0.512 0.771
Pb 0.252 0.118 0.994
Pb 0.280 0.733 0.224
Se 0.774 0.255 0.223
Se 0.253 0.010 0.778
Se 0.753 0.616 0.986
N 0.626 0.072 0.363
N 0.133 0.126 0.637
N 0.764 0.171 0.097
N 0.251 0.078 0.906
N 0.573 0.768 0.548
N 0.074 0.423 0.453
N 0.198 0.595 0.435
N 0.705 0.595 0.566
N 0.266 0.694 0.135
N 0.751 0.553 0.858
N 0.259 0.316 0.655
N 0.762 0.893 0.343
Yb has 4 N at 2.24–2.37 Å; Pb has 1 N at 2.35–2.42 Å; N–N contacts of 1.10 Å.
By those neighbours, the Yb polyhedra share corners and edges with one another and form sheets; no two Pb share an anion; no two Se share an anion. All the bonds between cations and anions together form isolated groups and sheets.

A calculation below may use another cell or other axes, or relax the structure again.

## Magnetism of Yb4Pb3Se3N12, polymorph S42

The report has this polymorph's magnetic study, which fixed its Hubbard U as follows.

Our DFT code, linear response in r²SCAN+U, polymorph S42, in a first state, with U in = Yb 4.0 eV, cell repeated 2×2×1
Crystal: 88 atoms, lattice volume = 1992.940 Å³
The response gave no U.

Our DFT code, linear response in r²SCAN+U, polymorph S42, in the lowest state of that study, with U in = Yb 4.28 eV, cell repeated 2×2×1
Crystal: 88 atoms, lattice volume = 1992.940 Å³
The response gave no U.

U by element, polymorph S42. The U used comes from the state before the last search, as the mean over that element's sites, and the last column is how far it moves when recalculated in that search's lowest state
element  U used (eV)  from              change (eV)
Yb       4.28         matched to HSE06  -0.01

## Compression and biaxial strain of Yb4Pb3Se3N12, polymorph S42

The elastic constants hold for small strains. These calculations go further, to see how the crystal stiffens under pressure, which of its bonds give way, and what it would cost to hold it to a substrate.

### The set-up

The settings and the unstrained structure are those of the elastic constants: VASP with plane waves up to 600 eV and r²SCAN+rVV10, in a cell of 22 atoms with a 11×9×2 k-mesh. Its first relaxation, with the 4f shell in the valence, had no gap, so every cell's levels are filled by linear tetrahedra. There is no spin polarisation or spin–orbit coupling. The 4f electrons of Yb are frozen in the core, as in the trivalent ion, so any moment of theirs, its coupling to strain and any change of valence are left out. The polymorph's first relaxation had them in the valence. They are frozen here because, with them in the valence and a U on them, the electrons of this structure did not settle within the cycles and time allowed. Normal stresses first have the finite basis's offset taken off, which the strained cells put at 0.138 GPa, with tension positive, times the unstrained volume over the cell's own. The unstrained cell keeps a stress of -0.020 0.041 0.014 0.051 -0.010 0.002 GPa, with tension positive and in the order xx, yy, zz, yz, xz, xy. All pressures, stresses and energies here are counted from the unstrained cell's. A relaxation starts from a guess in the open learned potential PET-OMat, as far as that stays near the start, and DFT takes it to forces under 10 meV/Å, or 20 after eight points. One that doesn't get there may end by repeating its best geometry. For each point the listings have VASP's last cycle, its energy in eV and its stress, and then the largest force. The stress is in kbar, in the order xx, yy, zz, xy, yz, zx, and is positive in compression, so a tenth of the mean of the first three is a pressure in GPa. The unstrained cell's last point was:

```
DAV:  14    -0.481065287818E+03   -0.34197E-09   -0.71214E-10 14310   0.223E-04
   1 F= -.48106529E+03 E0= -.48106529E+03  d E =0.000000E+00
  in kB      -1.18008    -1.78891    -1.51712    -0.02430    -0.51362     0.10303
```

### As a strained film

The (0 0 1) planes are the lattice's most widely spaced, with the normal (0.00, -0.03, 1.00), and are the one orientation tried for a film. That plane is stretched or squeezed equally in all directions, as a substrate would hold it, with a positive misfit for a stretch, while the atoms, the thickness and the tilt of the cell's third axis relax. The cell is bulk crystal, with no surface or interface.

At a misfit of -3.0% the points were:

```
point 1
DAV:  16    -0.480202022012E+03    0.50611E-06   -0.30125E-06 28610   0.875E-03
   1 F= -.48020202E+03 E0= -.48020202E+03  d E =0.000000E+00
  in kB      84.40758   122.75220    22.06509    -0.41321     8.91806     0.25202
  largest force 5881.3 meV/Å
point 2
DAV:  16    -0.480665066137E+03    0.69050E-06   -0.18897E-06 25670   0.903E-03
   1 F= -.48066507E+03 E0= -.48066507E+03  d E =0.000000E+00
  in kB      42.57344    63.27921     0.87485    -0.10760     2.27094     0.22492
  largest force 951.2 meV/Å
point 3
DAV:  14    -0.480677108846E+03    0.37794E-06   -0.11670E-06 22880   0.524E-03
   1 F= -.48067711E+03 E0= -.48067711E+03  d E =0.000000E+00
  in kB      37.44814    54.16058    -1.23765    -0.04696     1.27881     0.15440
  largest force 104.2 meV/Å
point 4
DAV:   9    -0.480677508512E+03    0.52025E-06   -0.37511E-06 27480   0.101E-02
   1 F= -.48067751E+03 E0= -.48067751E+03  d E =0.000000E+00
  in kB      36.78582    52.76736    -1.40390    -0.03407     1.08066     0.13447
  largest force 25.7 meV/Å
point 5
DAV:   9    -0.480677614814E+03    0.45974E-06   -0.12579E-06 20610   0.727E-03
   1 F= -.48067761E+03 E0= -.48067761E+03  d E =0.000000E+00
  in kB      36.66619    52.49879    -1.43543    -0.03146     1.07385     0.13096
  largest force 40.2 meV/Å
point 6
DAV:  12    -0.480677540566E+03    0.90946E-06   -0.72776E-07 19060   0.716E-03
   1 F= -.48067754E+03 E0= -.48067754E+03  d E =0.000000E+00
  in kB      36.33535    52.02816    -1.74479    -0.01975     1.09337     0.12999
  largest force 52.3 meV/Å
point 7
DAV:   9    -0.480677681132E+03    0.16877E-07   -0.58225E-07 15600   0.601E-03
   1 F= -.48067768E+03 E0= -.48067768E+03  d E =0.000000E+00
  in kB      36.48436    52.35990    -1.74754    -0.02856     1.11682     0.13390
  largest force 21.8 meV/Å
point 8
DAV:  12    -0.480677752795E+03    0.61379E-06   -0.62013E-07 18300   0.686E-03
   1 F= -.48067775E+03 E0= -.48067775E+03  d E =0.000000E+00
  in kB      37.07324    53.45459    -1.34378    -0.04770     1.17231     0.14472
  largest force 60.0 meV/Å
point 9
DAV:   9    -0.480677826784E+03    0.27145E-06   -0.61243E-07 16280   0.643E-03
   1 F= -.48067783E+03 E0= -.48067783E+03  d E =0.000000E+00
  in kB      36.91292    53.23951    -1.44049    -0.04208     1.15801     0.14403
  largest force 42.9 meV/Å
point 10
DAV:  10    -0.480677375580E+03    0.41214E-06   -0.34556E-06 30020   0.117E-02
   1 F= -.48067738E+03 E0= -.48067738E+03  d E =0.000000E+00
  in kB      35.50504    50.68302    -2.06908     0.03275     0.94918     0.14065
  largest force 228.4 meV/Å
point 11
DAV:  10    -0.480678086023E+03    0.10994E-05   -0.20500E-06 24690   0.906E-03
   1 F= -.48067809E+03 E0= -.48067809E+03  d E =0.000000E+00
  in kB      36.57552    52.63313    -1.58878    -0.02825     1.07865     0.14063
  largest force 22.5 meV/Å
point 12
DAV:   9    -0.480678153992E+03    0.11154E-06   -0.70687E-07 17550   0.645E-03
   1 F= -.48067815E+03 E0= -.48067815E+03  d E =0.000000E+00
  in kB      36.17470    51.86093    -1.66542    -0.00969     0.97506     0.13461
  largest force 120.1 meV/Å
point 13
DAV:   7    -0.480678265070E+03    0.85899E-06   -0.10146E-06 17920   0.766E-03
   1 F= -.48067827E+03 E0= -.48067827E+03  d E =0.000000E+00
  in kB      36.32273    52.26157    -1.61410    -0.02336     1.07216     0.13200
  largest force 66.1 meV/Å
point 14
DAV:  10    -0.480678188104E+03   -0.26223E-06   -0.52260E-07 17810   0.553E-03
   1 F= -.48067819E+03 E0= -.48067819E+03  d E =0.000000E+00
  in kB      36.83251    53.35358    -1.24931    -0.05918     1.29926     0.14309
  largest force 46.4 meV/Å
point 15
DAV:   9    -0.480678315060E+03   -0.14560E-06   -0.18237E-06 21860   0.749E-03
   1 F= -.48067832E+03 E0= -.48067832E+03  d E =0.000000E+00
  in kB      36.53304    52.77332    -1.45515    -0.05005     1.17567     0.13428
  largest force 11.4 meV/Å
```

The last point's cell, positions and forces are:

```
  volume of cell :      453.66
      direct lattice vectors                 reciprocal lattice vectors
     3.742714496  0.001738668  0.003749684     0.267185418  0.000114134  0.000284129
    -0.002104550  4.570488633  0.143091249    -0.000113443  0.218420681  0.011954070
    -0.027535238 -1.448994953 26.475280118    -0.000037228 -0.001180517  0.037706434

 POSITION                                       TOTAL-FORCE (eV/Angst)
 -----------------------------------------------------------------------------------
      2.40669      3.51672      9.78644         0.005684     -0.006824     -0.003508
      0.53210      0.45968     16.78752         0.006455      0.008404      0.004116
      2.71665      0.49897      2.62062        -0.000034     -0.000105      0.001015
      0.83184     -0.79794     23.91268         0.000045     -0.000046      0.000801
      2.36889      3.60613     14.55825        -0.001270      0.005330      0.002131
      0.50654      0.38621     12.01804        -0.000207     -0.003293     -0.001660
      1.08169      1.31949     12.05903        -0.001112      0.004676      0.001740
      2.93977      2.67012     14.52067         0.000978     -0.006578     -0.001806
      0.84304      2.74787      3.84620         0.000022     -0.000207     -0.000418
      2.70340      1.52789     22.68531        -0.000092     -0.000157      0.001015
      1.11990      1.36385     16.99284        -0.006478     -0.009085     -0.002587
      3.03876      2.64011      9.59271        -0.004266      0.009073      0.001053
      2.71243      0.39727      6.13591         0.000108      0.000549     -0.000157
      0.83588     -0.69345     20.36970        -0.000138      0.000222     -0.000320
      2.69904      1.41969     26.22934         0.000051      0.000017     -0.000838
      2.70468     -0.75798     22.65127        -0.000029     -0.000435     -0.000517
      0.84452      0.46057      3.82751        -0.000015     -0.000473     -0.000552
      0.83096      1.48845     23.94037        -0.000091      0.001040     -0.000308
      2.71626      2.78628      2.63213        -0.000017     -0.000358     -0.002402
      2.70514      1.60912     20.25546         0.000087     -0.000958     -0.003211
      0.82861     -0.87605     26.48749        -0.000129     -0.000401      0.003535
      0.83904      2.66609      6.32628         0.000447     -0.000393      0.002877
 -----------------------------------------------------------------------------------
    total drift:                                0.000362      0.001562     -0.002793
```

At a misfit of -1.5% the points were:

```
point 1
DAV:  24    -0.480859288283E+03    0.23992E-07   -0.80147E-06 30060   0.169E-02
   1 F= -.48085929E+03 E0= -.48085929E+03  d E =0.000000E+00
  in kB      38.63505    55.30396     9.46664    -0.20034     3.79014     0.17310
  largest force 2769.4 meV/Å
point 2
DAV:  15    -0.480971357484E+03    0.91396E-06   -0.73492E-07 23130   0.688E-03
   1 F= -.48097136E+03 E0= -.48097136E+03  d E =0.000000E+00
  in kB      18.56910    26.68702    -1.28256    -0.05272     0.64574     0.13721
  largest force 339.5 meV/Å
point 3
DAV:   9    -0.480973000339E+03    0.45213E-07   -0.93784E-07 19120   0.678E-03
   1 F= -.48097300E+03 E0= -.48097300E+03  d E =0.000000E+00
  in kB      17.04810    23.62249    -1.43009    -0.03153     0.25255     0.12215
  largest force 18.3 meV/Å
point 4
DAV:   9    -0.480973065562E+03    0.10166E-06   -0.54160E-07 17850   0.617E-03
   1 F= -.48097307E+03 E0= -.48097307E+03  d E =0.000000E+00
  in kB      16.87284    23.24800    -1.45255    -0.02848     0.20837     0.11717
  largest force 16.5 meV/Å
point 5
DAV:   9    -0.480973084115E+03   -0.26559E-07   -0.64265E-07 17500   0.668E-03
   1 F= -.48097308E+03 E0= -.48097308E+03  d E =0.000000E+00
  in kB      16.77517    23.09313    -1.56832    -0.03101     0.20969     0.11458
  largest force 22.3 meV/Å
point 6
DAV:   9    -0.480973109895E+03    0.19378E-07   -0.47549E-07 15570   0.540E-03
   1 F= -.48097311E+03 E0= -.48097311E+03  d E =0.000000E+00
  in kB      16.78313    23.16276    -1.61978    -0.03254     0.21752     0.11429
  largest force 11.7 meV/Å
point 7
DAV:   7    -0.480973148347E+03    0.55931E-06   -0.16723E-06 23010   0.776E-03
   1 F= -.48097315E+03 E0= -.48097315E+03  d E =0.000000E+00
  in kB      16.83902    23.34733    -1.59953    -0.03639     0.23654     0.11336
  largest force 14.4 meV/Å
point 8
DAV:  12    -0.480958822790E+03   -0.51793E-06   -0.11725E-06 21770   0.780E-03
   1 F= -.48095882E+03 E0= -.48095882E+03  d E =0.000000E+00
  in kB      15.16368    18.69150    -0.49431    -0.38769    -0.63128     0.12554
  largest force 1153.0 meV/Å
point 9
DAV:  12    -0.480973097232E+03   -0.10161E-05   -0.25435E-06 25980   0.103E-02
   1 F= -.48097310E+03 E0= -.48097310E+03  d E =0.000000E+00
  in kB      17.05896    23.73942    -1.45778    -0.02426     0.31757     0.11818
  largest force 73.9 meV/Å
point 10
DAV:   7    -0.480973102934E+03   -0.91295E-07   -0.85153E-07 19090   0.776E-03
   1 F= -.48097310E+03 E0= -.48097310E+03  d E =0.000000E+00
  in kB      16.85528    23.38817    -1.54483    -0.02736     0.29289     0.11821
  largest force 35.3 meV/Å
point 11
DAV:  10    -0.480972531857E+03   -0.56020E-06   -0.11021E-06 20600   0.818E-03
   1 F= -.48097253E+03 E0= -.48097253E+03  d E =0.000000E+00
  in kB      16.06674    21.83586    -1.80507    -0.04750     0.06723     0.11696
  largest force 171.6 meV/Å
point 12
DAV:   9    -0.480973089063E+03   -0.84768E-06   -0.10694E-05 26940   0.142E-02
   1 F= -.48097309E+03 E0= -.48097309E+03  d E =0.000000E+00
  in kB      16.71917    23.05239    -1.54049    -0.03705     0.22512     0.11254
  largest force 23.9 meV/Å
point 13
DAV:   7    -0.480973096117E+03    0.87539E-06   -0.18365E-06 21680   0.744E-03
   1 F= -.48097310E+03 E0= -.48097310E+03  d E =0.000000E+00
  in kB      16.65752    23.04486    -1.63329    -0.03805     0.20702     0.11675
  largest force 20.6 meV/Å
point 14
DAV:   9    -0.480973024970E+03   -0.31001E-06   -0.39257E-06 26220   0.114E-02
   1 F= -.48097302E+03 E0= -.48097302E+03  d E =0.000000E+00
  in kB      16.75765    23.25209    -1.55820    -0.05219     0.14967     0.11781
  largest force 20.6 meV/Å
point 15
DAV:  16    -0.480973095728E+03    0.47021E-06   -0.31440E-06 28080   0.947E-03
   1 F= -.48097310E+03 E0= -.48097310E+03  d E =0.000000E+00
  in kB      16.71262    23.08262    -1.56493    -0.03846     0.20721     0.11540
  largest force 19.9 meV/Å
```

The last point's cell, positions and forces are:

```
  volume of cell :      463.10
      direct lattice vectors                 reciprocal lattice vectors
     3.800592100  0.001782100  0.003252500     0.263116572  0.000111248  0.000319148
    -0.002133000  4.641303900  0.140658600    -0.000111236  0.215089052  0.012129414
    -0.031165000 -1.477989100 26.208670100    -0.000032056 -0.001154369  0.038090176

 POSITION                                       TOTAL-FORCE (eV/Angst)
 -----------------------------------------------------------------------------------
      2.43099      3.54090      9.70068         0.011316     -0.012234     -0.002773
      0.51672      0.49137     16.59334         0.012548      0.014637      0.004856
      2.76707      0.50720      2.59957        -0.000209      0.000664     -0.000363
      0.84875     -0.82260     23.67270         0.000111      0.000607      0.000884
      2.37855      3.65047     14.39830         0.009896     -0.013637      0.000937
      0.48749      0.40946     11.89788         0.010274      0.013196     -0.001096
      1.07967      1.33222     11.93718        -0.010023     -0.014230      0.001104
      2.96422      2.72349     14.36084        -0.009878      0.014049     -0.000601
      0.86473      2.79372      3.80036        -0.000208      0.000019     -0.000384
      2.74893      1.53650     22.46875         0.000023      0.000637      0.000484
      1.13242      1.37500     16.80618        -0.012166     -0.014800     -0.005142
      3.09919      2.69205      9.50451        -0.011303      0.013250      0.003346
      2.76334      0.41666      6.07678         0.000125      0.000200      0.000256
      0.85216     -0.72535     20.17058         0.000039     -0.000104     -0.000035
      2.74532      1.43340     25.96647        -0.000016     -0.000028     -0.000320
      2.75024     -0.78443     22.44586        -0.000161     -0.000000     -0.000209
      0.86617      0.47074      3.77231         0.000083     -0.000193     -0.000469
      0.84775      1.49972     23.68717        -0.000103      0.000246      0.000214
      2.76662      2.82915      2.62658         0.000048      0.000460      0.000017
      2.74987      1.61615     20.06382         0.000377     -0.000836     -0.001659
      0.84658     -0.89697     26.21401        -0.001030     -0.001799     -0.000709
      0.86085      2.71278      6.25247         0.000257     -0.000104      0.001662
 -----------------------------------------------------------------------------------
    total drift:                                0.004852     -0.002629      0.001694
```

At a misfit of +1.5% the points were:

```
point 1
DAV:  15    -0.480875251041E+03    0.96298E-06   -0.24238E-06 27040   0.775E-03
   1 F= -.48087525E+03 E0= -.48087525E+03  d E =0.000000E+00
  in kB     -35.59676   -49.74633   -11.10420     0.12114    -4.10608     0.04256
  largest force 2437.4 meV/Å
point 2
DAV:  15    -0.480979796727E+03   -0.24741E-06   -0.22950E-06 26340   0.873E-03
   1 F= -.48097980E+03 E0= -.48097980E+03  d E =0.000000E+00
  in kB     -18.21575   -23.97201    -1.38548     0.01658    -1.35650     0.09613
  largest force 162.0 meV/Å
point 3
DAV:  10    -0.480980447831E+03   -0.28826E-06   -0.13652E-06 21190   0.738E-03
   1 F= -.48098045E+03 E0= -.48098045E+03  d E =0.000000E+00
  in kB     -16.88839   -21.15182    -1.37627    -0.30637    -0.91650     0.05743
  largest force 151.4 meV/Å
point 4
DAV:   9    -0.480980985255E+03    0.52359E-06   -0.16501E-06 22720   0.954E-03
   1 F= -.48098099E+03 E0= -.48098099E+03  d E =0.000000E+00
  in kB     -17.18345   -21.79441    -1.58242     0.18203    -0.99828     0.15331
  largest force 142.7 meV/Å
point 5
DAV:  10    -0.480980943416E+03    0.81492E-06   -0.73798E-07 17990   0.551E-03
   1 F= -.48098094E+03 E0= -.48098094E+03  d E =0.000000E+00
  in kB     -18.08564   -23.60582    -1.68167    -0.05644    -1.38779     0.02373
  largest force 209.4 meV/Å
point 6
DAV:   8    -0.480981169408E+03   -0.48713E-06   -0.72826E-06 30970   0.162E-02
   1 F= -.48098117E+03 E0= -.48098117E+03  d E =0.000000E+00
  in kB     -17.21112   -22.05898    -1.40555     0.03440    -1.13745     0.10128
  largest force 40.0 meV/Å
point 7
DAV:   7    -0.480981258876E+03    0.16641E-06   -0.72499E-06 27350   0.123E-02
   1 F= -.48098126E+03 E0= -.48098126E+03  d E =0.000000E+00
  in kB     -17.45494   -22.44355    -1.64071    -0.10804    -1.20981     0.04705
  largest force 71.0 meV/Å
point 8
DAV:   8    -0.480981067965E+03   -0.56333E-06   -0.70509E-06 28300   0.116E-02
   1 F= -.48098107E+03 E0= -.48098107E+03  d E =0.000000E+00
  in kB     -17.92982   -23.14774    -1.91183    -0.31827    -1.29645    -0.02066
  largest force 256.4 meV/Å
point 9
DAV:   9    -0.480981303549E+03   -0.12211E-06   -0.91454E-07 18040   0.722E-03
   1 F= -.48098130E+03 E0= -.48098130E+03  d E =0.000000E+00
  in kB     -17.57550   -22.54679    -1.72833    -0.08564    -1.16802     0.05008
  largest force 76.5 meV/Å
point 10
DAV:   9    -0.480981425863E+03    0.53010E-06   -0.92712E-07 18140   0.779E-03
   1 F= -.48098143E+03 E0= -.48098143E+03  d E =0.000000E+00
  in kB     -17.63330   -22.58783    -1.79662    -0.08565    -1.17100     0.07312
  largest force 85.6 meV/Å
point 11
DAV:   8    -0.480981490230E+03   -0.90763E-06   -0.12806E-06 18510   0.975E-03
   1 F= -.48098149E+03 E0= -.48098149E+03  d E =0.000000E+00
  in kB     -17.48273   -22.40485    -1.71862    -0.10808    -1.13203     0.05268
  largest force 65.5 meV/Å
point 12
DAV:   6    -0.480981560963E+03    0.80623E-06   -0.42376E-06 29370   0.135E-02
   1 F= -.48098156E+03 E0= -.48098156E+03  d E =0.000000E+00
  in kB     -17.28694   -22.18639    -1.51255    -0.09162    -1.13791     0.05947
  largest force 41.6 meV/Å
point 13
DAV:   9    -0.480981197936E+03   -0.84956E-07   -0.17847E-06 24510   0.854E-03
   1 F= -.48098120E+03 E0= -.48098120E+03  d E =0.000000E+00
  in kB     -17.05961   -21.88478    -1.03075     0.32859    -1.15981     0.10912
  largest force 196.3 meV/Å
point 14
DAV:   9    -0.480981579109E+03   -0.43006E-06   -0.34870E-06 24380   0.110E-02
   1 F= -.48098158E+03 E0= -.48098158E+03  d E =0.000000E+00
  in kB     -17.15670   -22.02956    -1.36432    -0.11367    -1.12088     0.07460
  largest force 37.9 meV/Å
point 15
DAV:   8    -0.480981616478E+03    0.10995E-05   -0.20545E-06 22890   0.933E-03
   1 F= -.48098162E+03 E0= -.48098162E+03  d E =0.000000E+00
  in kB     -17.27645   -22.16194    -1.40509     0.08792    -1.11318     0.10107
  largest force 35.9 meV/Å
point 16
DAV:   7    -0.480981652205E+03    0.10762E-06   -0.13814E-06 22490   0.672E-03
   1 F= -.48098165E+03 E0= -.48098165E+03  d E =0.000000E+00
  in kB     -17.42740   -22.37451    -1.56397     0.05892    -1.14188     0.09917
  largest force 39.3 meV/Å
point 17
DAV:   9    -0.480981598563E+03   -0.31032E-06   -0.32829E-06 25520   0.974E-03
   1 F= -.48098160E+03 E0= -.48098160E+03  d E =0.000000E+00
  in kB     -17.77392   -22.90495    -1.86143    -0.19963    -1.20106     0.03303
  largest force 136.6 meV/Å
point 18
DAV:   9    -0.480981705055E+03   -0.96596E-07   -0.13932E-06 21340   0.783E-03
   1 F= -.48098171E+03 E0= -.48098171E+03  d E =0.000000E+00
  in kB     -17.39370   -22.33834    -1.64171    -0.02156    -1.12843     0.07406
  largest force 27.2 meV/Å
point 19
DAV:   9    -0.480981763319E+03    0.24613E-07   -0.49391E-07 15850   0.504E-03
   1 F= -.48098176E+03 E0= -.48098176E+03  d E =0.000000E+00
  in kB     -17.39772   -22.29159    -1.63788    -0.09819    -1.12791     0.06164
  largest force 45.7 meV/Å
point 20
DAV:   7    -0.480981745812E+03    0.92826E-06   -0.18302E-06 22180   0.814E-03
   1 F= -.48098175E+03 E0= -.48098175E+03  d E =0.000000E+00
  in kB     -17.39401   -22.32539    -1.59601    -0.05179    -1.12110     0.07646
  largest force 18.5 meV/Å
```

The last point's cell, positions and forces are:

```
  volume of cell :      479.22
      direct lattice vectors                 reciprocal lattice vectors
     3.916344490  0.001783232  0.005140798     0.255339845  0.000111389  0.000195490
    -0.002194646  4.782770001  0.141349396    -0.000111123  0.208721636  0.012254561
    -0.018899594 -1.499536563 25.540173403    -0.000050781 -0.001155170  0.039086141

 POSITION                                       TOTAL-FORCE (eV/Angst)
 -----------------------------------------------------------------------------------
      2.46973      3.65020      9.52085        -0.001985      0.001442      0.000537
      0.51077      0.56499     16.10033         0.011961      0.013697      0.003482
      2.85617      0.51825      2.56215         0.000038      0.000135      0.000036
      0.89475     -0.84039     23.05318        -0.000940      0.000246     -0.000368
      2.44604      3.76146     14.02219         0.001753     -0.002293     -0.000190
      0.49380      0.46226     11.60646         0.001849      0.002682      0.000530
      1.12658      1.35656     11.66318        -0.001526     -0.002167      0.000098
      3.06911      2.86036     13.96544        -0.000283      0.002879     -0.000148
      0.89541      2.88508      3.70220        -0.000382      0.000162     -0.001506
      2.85320      1.58203     21.89753        -0.000821      0.000276      0.001193
      1.17857      1.41164     16.30589        -0.009476     -0.014460     -0.003542
      3.19697      2.84779      9.34100         0.001720     -0.002485     -0.000290
      2.85047      0.52909      5.96529        -0.000303      0.000497      0.000787
      0.90056     -0.77928     19.63402        -0.000285      0.000303     -0.000032
      2.84768      1.48741     25.30133        -0.000412      0.000187      0.000035
      2.85448     -0.80141     21.89651        -0.000202     -0.000020      0.000659
      0.89706      0.47778      3.66147        -0.000099     -0.000007     -0.000683
      0.89369      1.55646     23.04370        -0.000103      0.000026      0.000361
      2.85563      2.90273      2.61398        -0.000183     -0.000072     -0.000266
      2.85488      1.68277     19.53335        -0.000132     -0.000628      0.000069
      0.89036     -0.91207     25.53907        -0.000228      0.000200     -0.000320
      0.88887      2.75641      6.11564         0.000039     -0.000601     -0.000442
 -----------------------------------------------------------------------------------
    total drift:                                0.005807     -0.004270     -0.003447
```

At a misfit of +3.0% the points were:

```
point 1
DAV:  15    -0.480338513843E+03    0.89821E-06   -0.52812E-06 29028   0.970E-03
   1 F= -.48033851E+03 E0= -.48033851E+03  d E =0.000000E+00
  in kB     -65.30615   -89.83754   -19.47889     0.23888    -7.08238    -0.01080
  largest force 4584.8 meV/Å
point 2
DAV:  17    -0.480740931964E+03   -0.36904E-06   -0.21486E-06 23286   0.735E-03
   1 F= -.48074093E+03 E0= -.48074093E+03  d E =0.000000E+00
  in kB     -30.88169   -35.39479    -1.31216    -0.04174    -0.84448     0.11051
  largest force 301.0 meV/Å
point 3
DAV:  10    -0.480732794481E+03    0.44157E-06   -0.40059E-06 28398   0.959E-03
   1 F= -.48073279E+03 E0= -.48073279E+03  d E =0.000000E+00
  in kB     -31.29268   -38.80230    -1.50940    -0.03290    -2.03896     0.09173
  largest force 184.8 meV/Å
point 4
DAV:  10    -0.480740353255E+03    0.63884E-06   -0.15338E-06 20184   0.754E-03
   1 F= -.48074035E+03 E0= -.48074035E+03  d E =0.000000E+00
  in kB     -32.84429   -39.88533    -1.66607    -0.03247    -1.85815     0.07802
  largest force 121.2 meV/Å
point 5
DAV:  10    -0.480714567554E+03    0.47292E-06   -0.29255E-06 26484   0.979E-03
   1 F= -.48071457E+03 E0= -.48071457E+03  d E =0.000000E+00
  in kB     -34.49447   -39.85943    -1.55263     0.08265    -0.88315     0.06683
  largest force 623.0 meV/Å
point 6
DAV:  12    -0.480743709582E+03   -0.92221E-06   -0.84562E-07 17790   0.646E-03
   1 F= -.48074371E+03 E0= -.48074371E+03  d E =0.000000E+00
  in kB     -33.14866   -40.50651    -1.70141    -0.01313    -1.58745     0.08061
  largest force 111.6 meV/Å
point 7
DAV:  12    -0.480748008209E+03    0.52891E-06   -0.69787E-07 19308   0.673E-03
   1 F= -.48074801E+03 E0= -.48074801E+03  d E =0.000000E+00
  in kB     -31.94529   -37.72959    -1.60519    -0.02003    -1.28660     0.06218
  largest force 50.7 meV/Å
point 8
DAV:  14    -0.480748715642E+03    0.79796E-06   -0.80897E-07 23290   0.645E-03
   1 F= -.48074872E+03 E0= -.48074872E+03  d E =0.000000E+00
  in kB     -32.07484   -38.02582    -1.55331     0.00091    -1.59292     0.07932
  largest force 46.7 meV/Å
point 9
DAV:   9    -0.480749052210E+03    0.27981E-06   -0.19211E-06 23990   0.833E-03
   1 F= -.48074905E+03 E0= -.48074905E+03  d E =0.000000E+00
  in kB     -32.08262   -38.13286    -1.55067    -0.01765    -1.70571     0.07714
  largest force 29.9 meV/Å
point 10
DAV:   9    -0.480749300074E+03    0.28997E-06   -0.60818E-07 17090   0.653E-03
   1 F= -.48074930E+03 E0= -.48074930E+03  d E =0.000000E+00
  in kB     -32.01931   -37.98305    -1.53779    -0.02016    -1.65917     0.07338
  largest force 13.9 meV/Å
```

The last point's cell, positions and forces are:

```
  volume of cell :      486.77
      direct lattice vectors                 reciprocal lattice vectors
     3.974222081  0.001826554  0.004646112     0.251621251  0.000108656  0.000230261
    -0.002234200  4.853218169  0.151303717    -0.000108447  0.205677650  0.011904854
    -0.022423429 -1.458133421 25.191659292    -0.000045755 -0.001235341  0.039624134

 POSITION                                       TOTAL-FORCE (eV/Angst)
 -----------------------------------------------------------------------------------
      2.52245      3.75376      9.46096         0.002679     -0.012475     -0.003237
      0.52960      0.57978     15.82452         0.000094      0.008052      0.002262
      2.90032      0.52997      2.54549        -0.000024      0.000286     -0.000515
      0.90212     -0.79263     22.72879        -0.000059     -0.000609     -0.000203
      2.48869      3.83756     13.81550        -0.000810     -0.007259      0.000749
      0.50643      0.51210     11.47871        -0.000716      0.007266     -0.001454
      1.12895      1.41457     11.51627         0.000746     -0.007036      0.001089
      3.10030      2.92762     13.77873         0.000506      0.007466     -0.002193
      0.91088      2.93585      3.65376         0.000076      0.001140      0.001440
      2.88933      1.65290     21.60141        -0.000105     -0.000660      0.002470
      1.18102      1.43369     16.05081        -0.000267     -0.006691     -0.002782
      3.24114      2.94863      9.25978        -0.003151      0.012882      0.004066
      2.89566      0.60100      5.91295         0.000106     -0.000295     -0.001447
      0.90773     -0.79292     19.34824         0.000035      0.000842      0.001562
      2.88434      1.57001     24.95744         0.000162     -0.000212      0.000494
      2.89058     -0.73740     21.60814        -0.000058      0.001634      0.000312
      0.91246      0.47588      3.60596         0.000241      0.000228     -0.000820
      0.90105      1.65402     22.71229         0.000094     -0.000774     -0.001522
      2.89959      2.93405      2.61079         0.000045      0.001093      0.001133
      2.89058      1.81376     19.25323         0.000491     -0.003454     -0.002833
      0.89814     -0.86087     25.19103         0.000105      0.000986     -0.000560
      0.90635      2.76989      6.05465        -0.000190     -0.002410      0.001991
 -----------------------------------------------------------------------------------
    total drift:                                0.001877     -0.003863     -0.001907
```

The stress that the unstrained cell keeps does work on any strain, which would favour one sign. So the strain energy is the energy less V₀ σ₀:ε, where ε is the whole strain of the relaxed cell. Together, the points are:

| misfit (%) | energy (meV/atom) | strain energy (meV/atom) | from the elastic tensor (meV/atom) | mean tension in the plane (GPa) | strain along the normal (%) | space group |
| --- | --- | --- | --- | --- | --- | --- |
| -3.0 | 17.59 | 17.63 | 15.99 | -4.622 | 2.28 | P1 |
| -1.5 | 4.19 | 4.21 | 4.00 | -2.142 | 1.25 | P1 |
| 0.0 | 0.00 | 0.00 | 0.00 | 0.000 | 0.00 | P1 |
| 1.5 | 3.80 | 3.77 | 4.00 | 1.841 | -1.33 | P1 |
| 3.0 | 14.36 | 14.28 | 15.99 | 3.358 | -2.67 | P1 |

The elastic tensor gives this plane a biaxial modulus M of 132.8 GPa, an energy of M e² per volume, and a strain along the normal of -0.87 e. The strain energies depart from that as the response stops being linear.

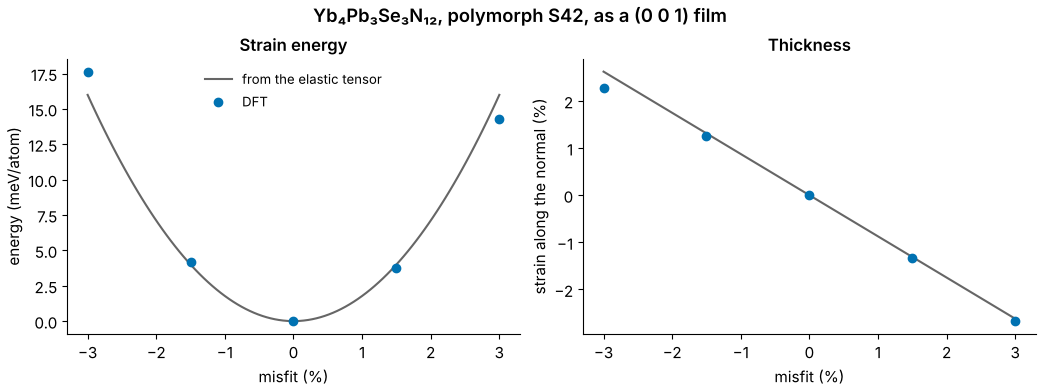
The strain energy of polymorph S42 when its (0 0 1) plane is stretched or squeezed equally in all directions (left), and its strain along the normal (right). The grey lines are what the elastic tensor predicts.

The 4f shell of Yb is in the core here, and was in the valence in the polymorph's first relaxation, and this cell is 5.4% smaller in volume than that one. No error bar covers that change, and any gap of these cells has no 4f levels, so it isn't comparable with that relaxation's.

With the 4f shell in the core, the cell at rest has a gap on this mesh. It is treated as a metal only because its first relaxation, with that shell in the valence, had none, and any part that 4f bands at the Fermi level play is missed.

Too few pressures are left for a fit.

### Runs that are left out

The relaxation at -0.75 GPa is left out, since under that tension the cell had swollen by 47% and had not settled. Its last point was:

```
DAV:  39    -0.480710268728E+03   -0.34967E-06   -0.10737E-05 25290   0.234E-02
   1 F= -.48071027E+03 E0= -.48071027E+03  d E =0.000000E+00
  in kB      -8.28942    -8.75709    -6.66858     0.00829    -0.48604     0.07069
```

The last point's cell, positions and forces are:

```
  volume of cell :      692.55
      direct lattice vectors                 reciprocal lattice vectors
     3.885364026  0.002770380 -0.015875166     0.257380821  0.000034060  0.001151301
    -0.001878912  4.729853859  0.280113602    -0.000124903  0.211052161  0.006261349
    -0.168130133 -1.116171811 37.619603096     0.000109543 -0.001571469  0.026535750

 POSITION                                       TOTAL-FORCE (eV/Angst)
 -----------------------------------------------------------------------------------
      2.51281      3.88649     12.81884        -0.035179      0.050141     -0.001323
      0.46988      0.68624     25.13278        -0.035759     -0.048406     -0.002769
      2.83192      0.44107      2.59095        -0.001661      0.006034     -0.077954
      0.72697     -0.39641     35.00838         0.000898      0.000532      0.043899
      2.36120      3.95684     20.72213         0.019707     -0.029328      0.013503
      0.43120      0.57842     17.21631        -0.000145     -0.008143      0.007006
      1.03050      1.47945     17.03713         0.000080     -0.002999     -0.005982
      2.95743      3.05338     20.90088        -0.021661      0.036483      0.004698
      0.89268      2.74325      3.84149         0.001723      0.000716     -0.087419
      2.66400      2.04039     33.90417        -0.001617     -0.002344      0.056991
      1.02860      1.47635     25.64818         0.034152      0.048066      0.029150
      3.06812      3.12019     12.26527         0.034419     -0.053866      0.028443
      2.84592      0.25554      6.03067         0.001382      0.000469     -0.062796
      0.71416     -0.19887     31.54931        -0.000634      0.002360      0.053892
      2.67339      1.84181     37.39740         0.000658      0.000728      0.017405
      2.66501     -0.32669     33.81598         0.000071     -0.001222      0.039614
      0.89418      0.37519      3.72901         0.001089     -0.002702     -0.030193
      0.72624      1.97018     35.09440         0.000501      0.002161      0.013860
      2.83222      2.80967      2.70002         0.000298      0.001439     -0.030529
      2.65572      2.17982     31.51776        -0.000020      0.001819      0.061772
      0.73402     -0.53947     37.54434         0.000398     -0.000340     -0.016455
      0.90217      2.59462      6.27328         0.001299     -0.001599     -0.054813
 -----------------------------------------------------------------------------------
    total drift:                               -0.004305      0.011841     -0.067971
```

The relaxation at 0.75 GPa is left out, since its atoms were still moving when it stopped, with a force of 143 meV/Å. Its last point was:

```
DAV:   8    -0.480988015785E+03   -0.59760E-06   -0.49510E-06 29960   0.102E-02
   1 F= -.48098802E+03 E0= -.48098802E+03  d E =0.000000E+00
  in kB       5.99588     4.65217     5.67423    -0.07898    -0.75985     0.27729
```

The last point's cell, positions and forces are:

```
  volume of cell :      445.19
      direct lattice vectors                 reciprocal lattice vectors
     3.841309356  0.003467282 -0.022576341     0.260340235 -0.000024771  0.002094788
    -0.001221855  4.705730436  0.207498235    -0.000136200  0.212092369  0.009399200
    -0.197895869 -1.089498949 24.581609837     0.000240252 -0.001790336  0.040603402

 POSITION                                       TOTAL-FORCE (eV/Angst)
 -----------------------------------------------------------------------------------
      2.39212      3.83853      9.67176         0.018642     -0.024347     -0.020408
      0.07674      0.98823     15.04972         0.028713      0.031950      0.014235
      2.94570      0.45543      2.53992         0.000611      0.000433      0.001244
      0.79472     -0.42035     22.07419         0.000105      0.000444     -0.002737
      2.00589      3.75156     13.76207         0.048515     -0.083232     -0.081650
      0.37908      0.56410     11.47541         0.028057      0.137291     -0.019259
      0.76722      1.56204     11.23383        -0.029585     -0.138747      0.016556
      2.58844      3.04721     13.15427        -0.046797      0.080294      0.083656
      1.03026      2.76147      3.76789        -0.000247     -0.000945     -0.000234
      2.70689      1.98674     20.91315         0.000860      0.000309     -0.001997
      0.73576      1.66681     15.60657        -0.029703     -0.029916     -0.016555
      2.90707      3.01691      9.15751        -0.020692      0.024632      0.022571
      2.96804      0.35924      5.97325        -0.001531     -0.001759      0.000927
      0.77862     -0.28895     18.61479        -0.000608      0.000140      0.000866
      2.72779      1.83839     24.35502        -0.000804      0.000174      0.000369
      2.70798     -0.36513     20.86595         0.000669      0.000922      0.002069
      1.03183      0.40115      3.69611        -0.002130     -0.000576     -0.000220
      0.79320      1.93609     22.11070        -0.000781      0.000221      0.001483
      2.94426      2.80722      2.61770        -0.000708      0.000400      0.001753
      2.68550      2.10695     18.53696        -0.002015      0.001172      0.004574
      0.80868     -0.52912     24.58156         0.001870      0.000491      0.000621
      1.03212      2.62785      6.18997         0.007560      0.000649     -0.007862
 -----------------------------------------------------------------------------------
    total drift:                               -0.000784     -0.011074      0.002566
```

The relaxation at 2 GPa is left out, since its atoms were still moving when it stopped, with a force of 527 meV/Å. Its last point was:

```
DAV:   8    -0.480819022728E+03   -0.80358E-06   -0.71385E-06 31872   0.147E-02
   1 F= -.48081902E+03 E0= -.48081902E+03  d E =0.000000E+00
  in kB      17.88118    16.05306    18.08783    -0.08377    -1.14987     0.46424
```

The last point's cell, positions and forces are:

```
  volume of cell :      416.93
      direct lattice vectors                 reciprocal lattice vectors
     3.827054398  0.003754040 -0.005736163     0.261299005 -0.000014006  0.000950995
     0.000154683  4.693880860  0.026630194    -0.000181574  0.212939987  0.018216107
    -0.084535993 -1.984579225 23.198201951     0.000064819 -0.000244446  0.043086113

 POSITION                                       TOTAL-FORCE (eV/Angst)
 -----------------------------------------------------------------------------------
      2.32924      3.23383      8.91279        -0.103955      0.096417      0.012946
      0.36309      0.52698     14.23002         0.048166      0.060290     -0.000741
      2.76865      0.54181      2.52528        -0.000518      0.006800     -0.001000
      0.76977     -1.42017     20.69920        -0.001516      0.001215      0.006779
      2.41428      3.51110     12.65933         0.284525     -0.409704     -0.169954
      0.52773      0.17802     10.59813         0.112802      0.195729      0.014733
      1.24674      0.99224     10.75401        -0.107109     -0.190976     -0.013155
      3.09979      2.72574     12.30956        -0.285415      0.408471      0.172870
      0.85641      2.88222      3.64952         0.001575     -0.003650      0.004521
      2.68151      0.93478     19.46127        -0.000500      0.002125      0.000401
      1.17516      1.26745     14.24854        -0.050812     -0.059822     -0.007321
      3.18680      2.54914      8.93666         0.101180     -0.099434     -0.006068
      2.77332      0.52639      5.96793        -0.001448      0.004222     -0.008147
      0.76559     -1.40553     17.22975        -0.001877     -0.003060      0.011424
      2.68567      0.91729     22.88396         0.000411      0.000370      0.002053
      2.68131     -1.41137     19.49702         0.003112      0.000150     -0.006955
      0.85692      0.53471      3.67791        -0.001292     -0.005588      0.006431
      0.76984      0.92774     20.64912        -0.001605     -0.004471     -0.003386
      2.76874      2.88937      2.50898         0.000393      0.007396     -0.004384
      2.67839      0.94991     17.09438         0.001575      0.000834     -0.014534
      0.85733      0.55196      0.00904         0.001566     -0.002198     -0.002741
      0.85710      2.86848      6.06132         0.000742     -0.005114      0.006225
 -----------------------------------------------------------------------------------
    total drift:                                0.000791      0.005228     -0.002009
```

The relaxation at 3 GPa is left out, since its atoms were still moving when it stopped, with a force of 944 meV/Å. Its last point was:

```
DAV:  10    -0.480604937757E+03    0.42634E-06   -0.24354E-06 27012   0.103E-02
   1 F= -.48060494E+03 E0= -.48060494E+03  d E =0.000000E+00
  in kB      26.32363    26.73898    29.17008    -0.77104    -1.32126    -0.25706
```

The last point's cell, positions and forces are:

```
  volume of cell :      401.81
      direct lattice vectors                 reciprocal lattice vectors
     3.817708125  0.002257265 -0.004814838     0.261938328  0.000089544  0.000889770
    -0.001640245  4.684806272  0.011405383    -0.000101819  0.213408937  0.019316163
    -0.075603432 -2.033072024 22.461398449     0.000056201 -0.000108345  0.044511208

 POSITION                                       TOTAL-FORCE (eV/Angst)
 -----------------------------------------------------------------------------------
      2.28732      3.18557      8.79094         0.089196     -0.015023     -0.002243
      0.29574      0.52795     13.61366        -0.086813     -0.073852      0.015252
      2.76155      0.53579      2.50719         0.000016      0.011970     -0.009851
      0.77523     -1.48733     19.97405         0.000042     -0.007258     -0.002287
      2.33665      3.41490     12.20414         0.184436     -0.178269     -0.016078
      0.49554      0.26330     10.26738         0.660159      0.659769      0.138717
      1.31921      0.95913     10.49355        -0.655204     -0.656241     -0.166283
      3.20458      2.81246     11.90776        -0.181571      0.158721      0.037039
      0.85336      2.87610      3.62028        -0.001869      0.005227     -0.004529
      2.68163      0.85744     18.73168        -0.002325     -0.005480     -0.008157
      1.20453      1.14379     13.61414         0.094762      0.090720      0.016016
      3.20855      2.58625      8.78956        -0.089973      0.014100     -0.022832
      2.76313      0.53534      5.94651         0.001076     -0.001244     -0.001456
      0.76931     -1.48473     16.50827        -0.003619     -0.001090     -0.006838
      2.68628      0.85116     22.13664        -0.001854      0.002437     -0.003193
      2.68290     -1.48491     18.77221        -0.001698     -0.004170     -0.003374
      0.85443      0.53405      3.66039         0.000199     -0.002655      0.007788
      0.77441      0.85371     19.91548        -0.000752      0.004193      0.007389
      2.76121      2.87977      2.48152        -0.003003      0.002040      0.002836
      2.67366      0.85856     16.37167         0.001577      0.015294     -0.019714
      0.85422      0.54104      0.01266        -0.000699     -0.005508      0.016153
      0.85213      2.87456      6.02254        -0.002084     -0.013680      0.025645
 -----------------------------------------------------------------------------------
    total drift:                                0.001631     -0.001288     -0.002279
```

The relaxation at 5 GPa is left out, since its atoms were still moving when it stopped, with a force of 950 meV/Å. Its last point was:

```
DAV:  12    -0.480218345101E+03    0.80796E-06   -0.79004E-07 18480   0.681E-03
   1 F= -.48021835E+03 E0= -.48021835E+03  d E =0.000000E+00
  in kB      47.37615    45.52683    47.63324     0.76154    -1.45847    -0.57457
```

The last point's cell, positions and forces are:

```
  volume of cell :      385.81
      direct lattice vectors                 reciprocal lattice vectors
     3.784755520  0.000879455  0.005396485     0.264217599  0.000168633  0.000154729
    -0.002983590  4.669501399  0.005712864    -0.000078152  0.214131213  0.019914647
    -0.011487030 -2.030038134 21.827835459    -0.000065302 -0.000056085  0.045807813

 POSITION                                       TOTAL-FORCE (eV/Angst)
 -----------------------------------------------------------------------------------
      2.20352      3.08818      8.64748         0.029975      0.051960      0.003294
      0.39330      0.57456     13.13586        -0.577941     -0.396542     -0.007148
      2.72076      0.53218      2.49630        -0.003701     -0.008410      0.010631
      0.83419     -1.49599     19.37621        -0.001999      0.001761     -0.006455
      2.42720      3.46054     11.86807         0.225643     -0.295739     -0.061675
      0.50292      0.28737      9.84973         0.664849      0.618095      0.261133
      1.33615      0.90274     10.22506        -0.659691     -0.624782     -0.276781
      3.25638      2.82023     11.54009        -0.226904      0.285284      0.070129
      0.82442      2.86390      3.60482        -0.001216      0.001159      0.034171
      2.72641      0.84228     18.13122         0.003277     -0.004415     -0.017450
      1.28373      1.21083     13.15407         0.580121      0.404658      0.034425
      3.16736      2.56166      8.61916        -0.020263     -0.046407     -0.004557
      2.71076      0.51987      5.93688        -0.002872     -0.000323      0.026364
      0.83573      3.18793     15.91243        -0.001396     -0.007344     -0.015026
      2.72186      0.83756     21.51609        -0.001889     -0.001732      0.016634
      2.72794     -1.49606     18.17169         0.002839      0.025350     -0.014030
      0.82729      0.52962      3.65879        -0.005941      0.003323     -0.035920
      0.83277      0.83876     19.31561        -0.003089     -0.013888     -0.008172
      2.71924      2.86560      2.46650         0.002813      0.005930     -0.001333
      2.73071      0.84019     15.78221        -0.002984      0.000814      0.012546
      0.84195      0.53076      0.04436        -0.002433      0.005152      0.001253
      0.81282      2.86632      5.99842         0.002801     -0.003902     -0.022032
 -----------------------------------------------------------------------------------
    total drift:                               -0.001217      0.000460      0.001875
```

### How far to trust it

These runs follow this polymorph alone, in its own cell and symmetry, so they would miss most transitions.

These runs' unstrained cell had stopped short of its minimum: a later relaxation ended slightly lower, with some atoms well away from their places here. So the values may be off by more than their error bars or ranges, most of all for the softest strains.

## Ideal strength of Yb4Pb3Se3N12, polymorph S42

The ideal strength is the highest stress that a perfect crystal bears before it gives way. A real one fails at its flaws far sooner, but the ideal strength sets the limit, and shows which bonds go first and whether shear or tension is the easier way to fail.

The settings and the unstrained structure are those of the elastic constants: VASP with plane waves up to 600 eV and r²SCAN+rVV10, in a cell of 22 atoms with a 11×9×2 k-mesh. Its first relaxation, with the 4f shell in the valence, had no gap, so every cell's levels are filled by linear tetrahedra. There is no spin polarisation or spin–orbit coupling. The 4f electrons of Yb are frozen in the core, as in the trivalent ion, so any moment of theirs, its coupling to strain and any change of valence are left out. The polymorph's first relaxation had them in the valence. They are frozen here because, with them in the valence and a U on them, the electrons of this structure did not settle within the cycles and time allowed. A load is applied in steps, each to the last one's relaxed cell. One strain is imposed, and the other five and the atoms relax until those stresses match the unstrained cell's, to forces under 10 meV/Å, or 20 after eight points. A relaxation starts from a guess in the open learned potential PET-OMat, where that stays near the start. That guess could break a bond too soon, so where the stress falls by over 3% straight after its highest, the step is done again without it. A load ends once its stress has fallen by about 2% from its highest, or after twelve steps, or at a step that doesn't settle. So only the first peak is found, which may be a slip or a change of structure rather than a fracture. The first pull is across the most widely spaced planes. The shear slides the most widely spaced planes along their shortest repeat, in one sense only. The cell keeps whatever symmetry the load leaves it, so a weaker way of failing that breaks that symmetry, or needs a larger cell, would be missed. The numbers of k-points and of points in the Fourier grids stay as they were, so along a stretch the k-mesh gets finer and the grids coarser.

For each point the listings have VASP's last cycle, its energy in eV and its stress, and then the largest force. The stress is in kbar, in the order xx, yy, zz, xy, yz, zx, and is positive in compression. In the tables it is multiplied by −0.1 and resolved on the load. It is the true stress, and the strain is the engineering one. Normal stresses first have the finite basis's offset taken off, which is 0.138 GPa, with tension positive, times the unstrained volume over the cell's own. The unstrained cell keeps a stress of -0.020 0.041 0.014 0.051 -0.010 0.002 GPa, with tension positive and in the order xx, yy, zz, yz, xz, xy. Indices are the conventional cell's, and Cartesian directions refer to the frame that has x along a. The unstrained cell's last point was:

```
DAV:  14    -0.481065287818E+03   -0.34197E-09   -0.71214E-10 14310   0.223E-04
   1 F= -.48106529E+03 E0= -.48106529E+03  d E =0.000000E+00
  in kB      -1.18008    -1.78891    -1.51712    -0.02430    -0.51362     0.10303
```

### The pull across (0 0 1)

In Cartesian axes the pull is along (0.00, -0.03, 1.00). Each step adds a strain of 3% to the last cell.

Step 1:

```
point 1
DAV:  16    -0.480958757926E+03   -0.17176E-06   -0.32528E-06 27620   0.779E-03
   1 F= -.48095876E+03 E0= -.48095876E+03  d E =0.000000E+00
  in kB     -10.53260   -11.09428   -24.44258    -0.07192    -0.25103     0.07654
  largest force 378.1 meV/Å
point 2
DAV:  18    -0.481047897176E+03    0.10507E-05   -0.15974E-06 26210   0.759E-03
   1 F= -.48104790E+03 E0= -.48104790E+03  d E =0.000000E+00
  in kB      -0.58778    -1.12647    -5.96315    -0.04895    -0.11123     0.09219
  largest force 74.7 meV/Å
point 3
DAV:  15    -0.481049630902E+03    0.60281E-06   -0.20825E-06 25530   0.761E-03
   1 F= -.48104963E+03 E0= -.48104963E+03  d E =0.000000E+00
  in kB      -0.56698    -1.52070    -3.26754    -0.02745    -0.35208     0.07852
  largest force 126.2 meV/Å
point 4
DAV:  11    -0.481053116806E+03    0.77570E-06   -0.20166E-06 24990   0.109E-02
   1 F= -.48105312E+03 E0= -.48105312E+03  d E =0.000000E+00
  in kB      -1.29153    -1.84691    -3.49433    -0.02068    -0.42021     0.10614
  largest force 25.0 meV/Å
point 5
DAV:   9    -0.481053051505E+03   -0.47546E-06   -0.30858E-06 25900   0.803E-03
   1 F= -.48105305E+03 E0= -.48105305E+03  d E =0.000000E+00
  in kB      -1.26601    -1.84819    -4.08363    -0.02569    -0.40503     0.10046
  largest force 9.7 meV/Å
point 6
DAV:   8    -0.481053176310E+03   -0.76430E-07   -0.42111E-06 29780   0.103E-02
   1 F= -.48105318E+03 E0= -.48105318E+03  d E =0.000000E+00
  in kB      -1.18804    -1.77819    -3.88697    -0.02306    -0.43358     0.10405
  largest force 10.3 meV/Å
point 7
DAV:   8    -0.481053203822E+03    0.79656E-06   -0.65406E-06 28070   0.115E-02
   1 F= -.48105320E+03 E0= -.48105320E+03  d E =0.000000E+00
  in kB      -1.17405    -1.77813    -3.70221    -0.01728    -0.43129     0.10348
  largest force 10.4 meV/Å
point 8
DAV:   8    -0.481053125036E+03    0.47348E-06   -0.25580E-06 23000   0.832E-03
   1 F= -.48105313E+03 E0= -.48105313E+03  d E =0.000000E+00
  in kB      -1.17820    -1.78613    -3.69305    -0.01376    -0.44152     0.10678
  largest force 13.9 meV/Å
point 9
DAV:   6    -0.481053066225E+03    0.47853E-06   -0.76645E-06 34610   0.159E-02
   1 F= -.48105307E+03 E0= -.48105307E+03  d E =0.000000E+00
  in kB      -1.19819    -1.80277    -3.63101    -0.01187    -0.44732     0.10745
  largest force 15.5 meV/Å
point 10
DAV:  12    -0.481035426603E+03    0.47744E-06   -0.18121E-06 24680   0.834E-03
   1 F= -.48103543E+03 E0= -.48103543E+03  d E =0.000000E+00
  in kB      -3.29092    -7.77951    -2.07792     1.40731    -2.89231     0.71261
  largest force 1760.7 meV/Å
point 11
DAV:  12    -0.481052749846E+03   -0.45518E-07   -0.11876E-06 23150   0.794E-03
   1 F= -.48105275E+03 E0= -.48105275E+03  d E =0.000000E+00
  in kB      -0.99564    -1.40165    -3.42211    -0.13078    -0.33926     0.07166
  largest force 107.6 meV/Å
point 12
DAV:   9    -0.481052573000E+03   -0.90489E-07   -0.27944E-06 24650   0.906E-03
   1 F= -.48105257E+03 E0= -.48105257E+03  d E =0.000000E+00
  in kB      -1.03156    -1.50083    -3.53570    -0.11837    -0.32971     0.07205
  largest force 88.5 meV/Å
point 13
DAV:   8    -0.481052474834E+03   -0.10332E-05   -0.72353E-06 32070   0.136E-02
   1 F= -.48105247E+03 E0= -.48105247E+03  d E =0.000000E+00
  in kB      -1.17188    -1.78022    -3.59021    -0.02578    -0.43058     0.10053
  largest force 6.7 meV/Å
```

The last point's cell, positions and forces are:

```
  volume of cell :      484.85
      direct lattice vectors                 reciprocal lattice vectors
     3.854689537  0.001834782  0.002233470     0.259423990  0.000106740  0.000386314
    -0.002199523  4.709076665  0.175919086    -0.000106944  0.211965697  0.010442569
    -0.039162007 -1.313516589 26.661663368    -0.000021027 -0.001398602  0.037438103

 POSITION                                       TOTAL-FORCE (eV/Angst)
 -----------------------------------------------------------------------------------
      2.48068      3.72423      9.82360         0.002938     -0.003990      0.003499
      0.52046      0.60481     16.97934         0.003225      0.002232     -0.001786
      2.81487      0.48608      2.57715        -0.000459     -0.000402      0.004814
      0.85521     -0.64479     24.14139        -0.000006     -0.000285     -0.000698
      2.39532      3.79671     14.71653        -0.001024      0.002952      0.001581
      0.48605      0.53781     12.10406        -0.000303     -0.002919     -0.001807
      1.07421      1.46376     12.12147         0.001936      0.000801      0.000769
      2.98478      2.87161     14.69866         0.001212     -0.003438     -0.002489
      0.88568      2.80070      3.77257        -0.000076      0.000671      0.003355
      2.78207      1.75524     22.97659        -0.000278      0.001385     -0.000838
      1.12208      1.48155     17.25123        -0.002474     -0.003763      0.001045
      3.12852      2.87513      9.57048        -0.003828      0.003100     -0.004485
      2.81291      0.39270      6.01875         0.000241     -0.001218      0.001027
      0.85838     -0.52876     20.67782         0.000071     -0.000107      0.000917
      2.77943      1.62889     26.43357        -0.000260      0.000063      0.000654
      2.78323     -0.59931     22.94610        -0.000142      0.001475      0.000516
      0.88703      0.44134      3.71831         0.000026      0.004452     -0.001266
      0.85406      1.71250     24.16256         0.000060     -0.000500      0.000565
      2.81391      2.84090      2.63593        -0.000073     -0.000214     -0.002882
      2.78266      1.85169     20.59044        -0.000171      0.002655      0.001608
      0.85292     -0.73725     26.65597         0.000006     -0.000424     -0.001007
      0.88279      2.69299      6.20602        -0.000623     -0.002525     -0.003090
 -----------------------------------------------------------------------------------
    total drift:                                0.007985      0.004928     -0.004537
```

Step 2:

```
point 1
DAV:  16    -0.480928738172E+03    0.60083E-06   -0.20200E-06 25128   0.953E-03
   1 F= -.48092874E+03 E0= -.48092874E+03  d E =0.000000E+00
  in kB     -10.23490   -11.08814   -25.49755    -0.05672    -0.36063     0.07885
  largest force 378.4 meV/Å
point 2
DAV:  19    -0.481018239741E+03   -0.48160E-07   -0.19705E-06 22164   0.572E-03
   1 F= -.48101824E+03 E0= -.48101824E+03  d E =0.000000E+00
  in kB      -0.59972    -1.17399    -7.70818    -0.00926    -0.09167     0.13100
  largest force 84.9 meV/Å
point 3
DAV:  15    -0.481019024660E+03   -0.80050E-07   -0.15521E-06 21768   0.555E-03
   1 F= -.48101902E+03 E0= -.48101902E+03  d E =0.000000E+00
  in kB      -0.33673    -1.38407    -4.19180    -0.02737    -0.29254     0.08108
  largest force 156.5 meV/Å
point 4
DAV:  13    -0.481024971658E+03   -0.21631E-06   -0.47800E-06 26952   0.990E-03
   1 F= -.48102497E+03 E0= -.48102497E+03  d E =0.000000E+00
  in kB      -1.33493    -1.92221    -4.68375    -0.04345    -0.34370     0.08808
  largest force 31.1 meV/Å
point 5
DAV:  10    -0.481025498585E+03   -0.84365E-07   -0.69303E-07 18816   0.626E-03
   1 F= -.48102550E+03 E0= -.48102550E+03  d E =0.000000E+00
  in kB      -1.24363    -1.81428    -5.09385    -0.01969    -0.40832     0.10044
  largest force 19.2 meV/Å
point 6
DAV:   9    -0.481025577865E+03   -0.65394E-06   -0.52545E-06 25632   0.124E-02
   1 F= -.48102558E+03 E0= -.48102558E+03  d E =0.000000E+00
  in kB      -1.16423    -1.75262    -4.97592    -0.00822    -0.41843     0.10644
  largest force 22.8 meV/Å
point 7
DAV:  12    -0.481023625749E+03    0.58608E-08   -0.54859E-07 16794   0.631E-03
   1 F= -.48102363E+03 E0= -.48102363E+03  d E =0.000000E+00
  in kB      -1.26795    -2.12238    -4.05782     0.07727    -0.64356     0.15336
  largest force 131.0 meV/Å
point 8
DAV:  12    -0.481025466938E+03    0.92201E-07   -0.43557E-07 16500   0.621E-03
   1 F= -.48102547E+03 E0= -.48102547E+03  d E =0.000000E+00
  in kB      -1.13013    -1.75292    -4.71927    -0.01258    -0.39115     0.10965
  largest force 14.1 meV/Å
point 9
DAV:   8    -0.481025449105E+03    0.57861E-06   -0.36210E-06 22194   0.891E-03
   1 F= -.48102545E+03 E0= -.48102545E+03  d E =0.000000E+00
  in kB      -1.14762    -1.83919    -4.67557     0.00213    -0.43401     0.11844
  largest force 36.2 meV/Å
point 10
DAV:   9    -0.481025513249E+03   -0.35878E-06   -0.26386E-06 25470   0.903E-03
   1 F= -.48102551E+03 E0= -.48102551E+03  d E =0.000000E+00
  in kB      -1.31456    -2.15816    -4.73130     0.02622    -0.57314     0.12299
  largest force 105.8 meV/Å
point 11
DAV:  12    -0.481011791500E+03   -0.22283E-06   -0.15468E-06 21660   0.754E-03
   1 F= -.48101179E+03 E0= -.48101179E+03  d E =0.000000E+00
  in kB      -3.87978    -8.16910    -6.16694     0.46676    -3.52964     0.38957
  largest force 1586.6 meV/Å
point 12
DAV:  12    -0.481025786161E+03   -0.72796E-07   -0.80692E-07 19380   0.656E-03
   1 F= -.48102579E+03 E0= -.48102579E+03  d E =0.000000E+00
  in kB      -1.27033    -1.89779    -4.82666    -0.04673    -0.41760     0.08387
  largest force 22.1 meV/Å
point 13
DAV:  11    -0.481025835574E+03   -0.60316E-06   -0.83656E-07 16662   0.703E-03
   1 F= -.48102584E+03 E0= -.48102584E+03  d E =0.000000E+00
  in kB      -1.27008    -1.67226    -4.91945    -0.17447    -0.24568     0.00847
  largest force 102.2 meV/Å
point 14
DAV:   9    -0.481026106202E+03   -0.30241E-06   -0.20523E-06 22572   0.812E-03
   1 F= -.48102611E+03 E0= -.48102611E+03  d E =0.000000E+00
  in kB      -1.26242    -1.78784    -4.84765    -0.04762    -0.40853     0.08171
  largest force 12.1 meV/Å
point 15
DAV:  12    -0.481014500942E+03   -0.33616E-06   -0.96786E-07 19620   0.710E-03
   1 F= -.48101450E+03 E0= -.48101450E+03  d E =0.000000E+00
  in kB      -2.67671    -6.34725    -5.78757     0.72904    -3.37811     0.62994
  largest force 1474.8 meV/Å
point 16
DAV:  12    -0.481026210980E+03   -0.78515E-07   -0.62256E-07 18048   0.635E-03
   1 F= -.48102621E+03 E0= -.48102621E+03  d E =0.000000E+00
  in kB      -1.11996    -1.70934    -4.67868    -0.05370    -0.36863     0.08780
  largest force 20.1 meV/Å
point 17
DAV:  11    -0.481025772769E+03   -0.36584E-06   -0.56114E-07 16356   0.603E-03
   1 F= -.48102577E+03 E0= -.48102577E+03  d E =0.000000E+00
  in kB      -1.15655    -1.95810    -4.56426     0.09904    -0.57070     0.16942
  largest force 106.2 meV/Å
point 18
DAV:   9    -0.481025937231E+03   -0.18195E-06   -0.16073E-06 20064   0.756E-03
   1 F= -.48102594E+03 E0= -.48102594E+03  d E =0.000000E+00
  in kB      -1.15214    -1.92114    -4.63494    -0.01057    -0.56465     0.11397
  largest force 58.4 meV/Å
```

The last point's cell, positions and forces are:

```
  volume of cell :      498.73
      direct lattice vectors                 reciprocal lattice vectors
     3.851800076  0.001937420 -0.000525600     0.259618904  0.000093966  0.000565254
    -0.002237054  4.705812015  0.245192152    -0.000105708  0.212125335  0.007250698
    -0.059460857 -0.938857263 27.466198891     0.000005912 -0.001893652  0.036343671

 POSITION                                       TOTAL-FORCE (eV/Angst)
 -----------------------------------------------------------------------------------
      2.47231      3.85981     10.09405         0.032525     -0.043244     -0.014442
      0.49180      0.78063     17.59964         0.029061      0.047892      0.016314
      2.83512      0.46687      2.58816         0.000543     -0.000281      0.003174
      0.85909     -0.22414     24.95556         0.000557      0.000018      0.000865
      2.33682      3.96279     15.23913        -0.000266      0.000610      0.000321
      0.43890      0.69737     12.43663        -0.002833     -0.003108      0.000392
      1.02242      1.62640     12.42863        -0.000080      0.003764      0.002041
      2.91327      3.02928     15.24165         0.000914     -0.001529     -0.002822
      0.90822      2.76364      3.82126         0.000637     -0.001685     -0.000254
      2.78368      2.19290     23.82325         0.000166      0.000340      0.000262
      1.02662      1.64979     18.00396        -0.030980     -0.045437     -0.019626
      3.05720      3.02441      9.68786        -0.031475      0.042993      0.015945
      2.83700      0.31080      6.02877         0.000960      0.001053      0.000164
      0.86132     -0.05203     21.49257        -0.000486     -0.000488      0.001757
      2.78278      2.01824     27.28315        -0.000143      0.000549      0.000813
      2.78476     -0.16203     23.75783         0.000516     -0.000717     -0.000081
      0.90964      0.40718      3.73186         0.000235     -0.003489     -0.001698
      0.85795      2.13130     25.01242         0.000388     -0.000290     -0.002453
      2.83454      2.82180      2.68160         0.000153     -0.000914      0.000319
      2.78413      2.32020     21.43630         0.000038      0.003988      0.000961
      0.85826     -0.35072     27.47055        -0.000185     -0.000220     -0.002753
      0.90798      2.62503      6.25425        -0.000246      0.000196      0.000800
 -----------------------------------------------------------------------------------
    total drift:                               -0.002377     -0.002560      0.001604
```

The table follows the longest of each kind of bond that the unstrained crystal has, which are the contacts within 1.2 times an atom's nearest distance and under 1 Å longer than the sum of the covalent radii, or else under 1.1 times that sum, counting only a cation's distances to anions. Together, the steps are:

| strain (%) | stress (GPa) | energy (meV/atom) | volume (Å³/atom) | space group | longest Pb–N (Å) | longest Yb–N (Å) |
| --- | --- | --- | --- | --- | --- | --- |
| 0.00 | 0.011 | 0.00 | 21.428 | P1 | 2.513 | 2.361 |
| 3.00 | 0.222 | 0.58 | 22.039 | P1 | 2.516 | 2.360 |
| 6.10 | 0.330 | 1.79 | 22.670 | P1 | 2.518 | 2.358 |

At step 2 the atoms were still moving when the relaxation stopped, with a force of 58 meV/Å, so that row is no relaxed state. In the relaxed steps the other five stresses stay within 0.003 GPa of the unstrained cell's. The first step's rise in stress over its strain is 7.0 GPa, where the elastic tensor, calculated separately, gives 6.7 for a very small one. The work of a step is the mean of stress times volume at its two ends, times its logarithmic strain, summed over the components. Up to step 1 that comes to 0.6 meV per atom, against a rise in energy of 0.6.

The stress was at its highest in the last relaxed step, and the next step did not settle, so that stress, 0.22 GPa at a strain of 3.0%, is only a lower bound on this path's strength.

### The pull along [0 −1 0]

In Cartesian axes the pull is along (0.00, 1.00, 0.03). Each step adds a strain of 3% to the last cell.

Step 1:

```
point 1
DAV:  15    -0.480759124984E+03    0.10975E-05   -0.24399E-06 27350   0.774E-03
   1 F= -.48075912E+03 E0= -.48075912E+03  d E =0.000000E+00
  in kB     -28.80332   -67.40831   -10.99972    -0.18097    -5.25215    -0.06360
  largest force 3382.3 meV/Å
point 2
DAV:  16    -0.480935985959E+03    0.91328E-06   -0.36709E-06 29740   0.851E-03
   1 F= -.48093599E+03 E0= -.48093599E+03  d E =0.000000E+00
  in kB       0.18495   -27.10301    -1.07054    -0.01792    -1.11727     0.09662
  largest force 74.1 meV/Å
point 3
DAV:  11    -0.480933718019E+03   -0.28166E-06   -0.47043E-07 17890   0.474E-03
   1 F= -.48093372E+03 E0= -.48093372E+03  d E =0.000000E+00
  in kB      -1.03331   -28.96856    -1.56645     0.01995    -1.35574     0.10767
  largest force 65.5 meV/Å
point 4
DAV:   9    -0.480937339784E+03    0.51186E-06   -0.31972E-06 29290   0.101E-02
   1 F= -.48093734E+03 E0= -.48093734E+03  d E =0.000000E+00
  in kB      -1.53757   -28.70311    -1.72714    -0.01540    -1.29177     0.10090
  largest force 35.0 meV/Å
point 5
DAV:  10    -0.480927622422E+03    0.10881E-06   -0.30549E-06 27620   0.807E-03
   1 F= -.48092762E+03 E0= -.48092762E+03  d E =0.000000E+00
  in kB      -0.67428   -25.57854    -1.40300    -0.02568    -0.95816     0.08832
  largest force 235.9 meV/Å
point 6
DAV:  11    -0.480937749316E+03   -0.89950E-06   -0.82627E-07 20740   0.553E-03
   1 F= -.48093775E+03 E0= -.48093775E+03  d E =0.000000E+00
  in kB      -1.19002   -28.19816    -1.48166    -0.00755    -1.31406     0.10090
  largest force 16.2 meV/Å
point 7
DAV:   8    -0.480937767453E+03   -0.10845E-05   -0.10495E-05 33100   0.169E-02
   1 F= -.48093777E+03 E0= -.48093777E+03  d E =0.000000E+00
  in kB      -1.20499   -27.81844    -1.55659    -0.01435    -1.33506     0.10355
  largest force 12.3 meV/Å
point 8
DAV:   7    -0.480937841637E+03   -0.81065E-07   -0.27919E-06 25180   0.100E-02
   1 F= -.48093784E+03 E0= -.48093784E+03  d E =0.000000E+00
  in kB      -1.26355   -28.01162    -1.56507    -0.01290    -1.32374     0.09784
  largest force 8.9 meV/Å
point 9
DAV:   9    -0.480937173955E+03   -0.99277E-06   -0.10699E-05 31490   0.151E-02
   1 F= -.48093717E+03 E0= -.48093717E+03  d E =0.000000E+00
  in kB      -1.10535   -28.28479    -1.23194     0.01831    -1.33301     0.09878
  largest force 23.2 meV/Å
point 10
DAV:  10    -0.480937832381E+03   -0.71917E-06   -0.94896E-07 20470   0.776E-03
   1 F= -.48093783E+03 E0= -.48093783E+03  d E =0.000000E+00
  in kB      -1.17701   -27.97959    -1.50056    -0.01370    -1.33047     0.09991
  largest force 8.5 meV/Å
```

The last point's cell, positions and forces are:

```
  volume of cell :      476.76
      direct lattice vectors                 reciprocal lattice vectors
     3.816391461  0.001771510  0.003609775     0.262027295  0.000112256  0.000296036
    -0.002254343  4.853106411  0.155074343    -0.000106475  0.205681914  0.011630180
    -0.028406895 -1.452892044 25.694407670    -0.000036169 -0.001241375  0.038848741

 POSITION                                       TOTAL-FORCE (eV/Angst)
 -----------------------------------------------------------------------------------
      2.44427      3.78270      9.59729         0.003720     -0.006497      0.001630
      0.52120      0.57494     16.19786         0.004916      0.006461     -0.000355
      2.78332      0.52819      2.55471        -0.000047     -0.000255      0.000406
      0.85676     -0.78429     23.20420         0.000020     -0.000198     -0.000411
      2.38946      3.84787     14.11298         0.001826     -0.000822     -0.002009
      0.49041      0.50856     11.68605         0.002381      0.001935      0.002690
      1.07550      1.43598     11.71779        -0.002039     -0.001174      0.000815
      2.96665      2.91569     14.07606        -0.001751      0.001166     -0.001502
      0.87287      2.92277      3.75009         0.000021      0.000372      0.000741
      2.76489      1.67342     22.03008         0.000055     -0.000016      0.000043
      1.12362      1.46022     16.43911        -0.005695     -0.005763     -0.002565
      3.10613      2.93641      9.37180        -0.005695      0.004309      0.004264
      2.77973      0.53647      6.00394         0.000352      0.002206      0.000899
      0.86126     -0.73835     19.74116         0.000226     -0.000118      0.000132
      2.76087      1.57633     25.47516         0.000100     -0.000073      0.000461
      2.76612     -0.72833     22.01061         0.000107      0.000149     -0.000740
      0.87433      0.46613      3.69866         0.000143     -0.000233     -0.000653
      0.85564      1.65998     23.21318         0.000115      0.000476     -0.001346
      2.78243      2.92782      2.61958         0.000134      0.000362     -0.000302
      2.76659      1.80746     19.67500         0.000314     -0.000110      0.000751
      0.85328     -0.85621     25.68859         0.000169     -0.000171     -0.000164
      0.86939      2.76850      6.14761         0.000631     -0.002007     -0.002787
 -----------------------------------------------------------------------------------
    total drift:                                0.003860      0.001568      0.001737
```

Step 2:

```
point 1
DAV:  15    -0.480424194945E+03   -0.48383E-07   -0.68004E-06 28704   0.117E-02
   1 F= -.48042419E+03 E0= -.48042419E+03  d E =0.000000E+00
  in kB     -26.88429   -87.11646   -11.12296    -0.15861    -6.44051     0.04239
  largest force 3450.7 meV/Å
point 2
DAV:  17    -0.480616303160E+03   -0.18065E-06   -0.21544E-06 26540   0.679E-03
   1 F= -.48061630E+03 E0= -.48061630E+03  d E =0.000000E+00
  in kB       0.03096   -38.19981    -1.46042     0.01885    -2.08454     0.10621
  largest force 243.2 meV/Å
point 3
DAV:  13    -0.480609827341E+03   -0.28227E-06   -0.45905E-07 17770   0.652E-03
   1 F= -.48060983E+03 E0= -.48060983E+03  d E =0.000000E+00
  in kB       5.08046   -26.96489     0.12595     0.03454    -1.53920     0.12483
  largest force 1112.2 meV/Å
point 4
DAV:  12    -0.480644361549E+03   -0.58275E-06   -0.11596E-06 20030   0.594E-03
   1 F= -.48064436E+03 E0= -.48064436E+03  d E =0.000000E+00
  in kB      -1.95121   -40.37188    -1.90373    -0.01177    -2.12571     0.10174
  largest force 119.7 meV/Å
point 5
DAV:  13    -0.480619726085E+03   -0.12196E-07   -0.49789E-07 17910   0.550E-03
   1 F= -.48061973E+03 E0= -.48061973E+03  d E =0.000000E+00
  in kB      -5.05017   -32.67144    -3.55281    -0.04289    -1.40211     0.08230
  largest force 649.6 meV/Å
point 6
DAV:  12    -0.480651621772E+03   -0.10429E-05   -0.88673E-07 21680   0.617E-03
   1 F= -.48065162E+03 E0= -.48065162E+03  d E =0.000000E+00
  in kB      -1.64678   -37.70434    -1.61561    -0.02471    -1.59086     0.09919
  largest force 89.3 meV/Å
point 7
DAV:  10    -0.480655193820E+03   -0.15752E-06   -0.59565E-07 18700   0.659E-03
   1 F= -.48065519E+03 E0= -.48065519E+03  d E =0.000000E+00
  in kB      -0.75127   -33.38953    -1.36395     0.00845    -1.14024     0.10319
  largest force 74.9 meV/Å
point 8
DAV:   9    -0.480656178657E+03   -0.62978E-06   -0.84993E-06 33610   0.135E-02
   1 F= -.48065618E+03 E0= -.48065618E+03  d E =0.000000E+00
  in kB      -1.26873   -34.34307    -1.64868    -0.00889    -1.49814     0.10484
  largest force 24.6 meV/Å
point 9
DAV:  11    -0.480656237224E+03    0.50522E-06   -0.11499E-06 18270   0.781E-03
   1 F= -.48065624E+03 E0= -.48065624E+03  d E =0.000000E+00
  in kB      -1.29820   -35.62272    -1.51513    -0.00309    -1.48162     0.10522
  largest force 30.8 meV/Å
point 10
DAV:   9    -0.480656332937E+03   -0.84619E-07   -0.51184E-07 17360   0.729E-03
   1 F= -.48065633E+03 E0= -.48065633E+03  d E =0.000000E+00
  in kB      -1.26043   -34.70776    -1.53920     0.00041    -1.50298     0.10468
  largest force 30.7 meV/Å
point 11
DAV:   9    -0.480656258433E+03   -0.16301E-06   -0.77766E-07 17140   0.679E-03
   1 F= -.48065626E+03 E0= -.48065626E+03  d E =0.000000E+00
  in kB      -1.26102   -34.47582    -1.53444     0.00228    -1.53550     0.10525
  largest force 35.1 meV/Å
point 12
DAV:  10    -0.480656065871E+03   -0.53726E-06   -0.66463E-07 17230   0.690E-03
   1 F= -.48065607E+03 E0= -.48065607E+03  d E =0.000000E+00
  in kB      -1.26741   -34.54901    -1.50164     0.02493    -1.63125     0.11207
  largest force 63.0 meV/Å
point 13
DAV:  10    -0.480655481694E+03   -0.12498E-06   -0.22493E-06 24490   0.104E-02
   1 F= -.48065548E+03 E0= -.48065548E+03  d E =0.000000E+00
  in kB      -1.42345   -35.25419    -1.58228    -0.00357    -1.78443     0.10551
  largest force 111.1 meV/Å
point 14
DAV:   9    -0.480655986244E+03    0.25142E-06   -0.31477E-06 25380   0.844E-03
   1 F= -.48065599E+03 E0= -.48065599E+03  d E =0.000000E+00
  in kB      -1.08598   -34.57329    -1.43820    -0.05529    -1.48532     0.08767
  largest force 51.3 meV/Å
point 15
DAV:   9    -0.480655939730E+03   -0.35526E-06   -0.11079E-06 18740   0.709E-03
   1 F= -.48065594E+03 E0= -.48065594E+03  d E =0.000000E+00
  in kB      -1.22865   -34.60527    -1.50784     0.01833    -1.58744     0.10846
  largest force 20.6 meV/Å
point 16
DAV:   9    -0.480655989211E+03    0.53363E-06   -0.16932E-06 22630   0.743E-03
   1 F= -.48065599E+03 E0= -.48065599E+03  d E =0.000000E+00
  in kB      -1.30882   -34.62950    -1.51842     0.00372    -1.68063     0.10410
  largest force 80.6 meV/Å
point 17
DAV:  11    -0.480655829504E+03    0.10053E-05   -0.15254E-06 23110   0.744E-03
   1 F= -.48065583E+03 E0= -.48065583E+03  d E =0.000000E+00
  in kB      -1.44609   -34.74068    -1.63731    -0.08442    -1.72231     0.06812
  largest force 135.3 meV/Å
point 18
DAV:  17    -0.480654734437E+03    0.46229E-06   -0.66273E-07 18730   0.555E-03
   1 F= -.48065473E+03 E0= -.48065473E+03  d E =0.000000E+00
  in kB      -1.77491   -35.62180    -1.91250    -0.01362    -2.02006     0.08303
  largest force 256.4 meV/Å
point 19
DAV:  13    -0.480655825585E+03    0.82860E-06   -0.15652E-06 25690   0.805E-03
   1 F= -.48065583E+03 E0= -.48065583E+03  d E =0.000000E+00
  in kB      -1.45425   -34.75473    -1.77225    -0.08498    -1.72046     0.06851
  largest force 134.9 meV/Å
```

The last point's cell, positions and forces are:

```
  volume of cell :      481.86
      direct lattice vectors                 reciprocal lattice vectors
     3.778755156  0.001735879  0.003411562     0.264637083  0.000114598  0.000310355
    -0.002385081  4.997918746  0.188273479    -0.000101064  0.199694004  0.010332598
    -0.029293214 -1.317608022 25.464597559    -0.000034707 -0.001476461  0.039193770

 POSITION                                       TOTAL-FORCE (eV/Angst)
 -----------------------------------------------------------------------------------
      2.40038      4.00873      9.63007         0.036136     -0.050330     -0.015400
      0.49806      0.66365     15.99176         0.065346      0.112406      0.036021
      2.78297      0.57496      2.53295        -0.000033     -0.003065      0.001092
      0.87904     -0.65943     23.00051         0.000966      0.003874     -0.000580
      2.33242      4.03860     13.98368         0.014241     -0.022666     -0.002412
      0.44883      0.64954     11.62243         0.009765      0.015465      0.002159
      0.99613      1.60029     11.63635        -0.010194     -0.014060     -0.002442
      2.86173      3.07780     13.96103        -0.014784      0.023478      0.003544
      0.89114      2.99809      3.75055         0.001459     -0.002733     -0.001994
      2.76803      1.88906     21.84204         0.001813     -0.000211      0.002318
      1.01822      1.57912     16.30435        -0.065049     -0.110605     -0.038385
      2.99856      3.14226      9.31873        -0.036473      0.050062      0.019865
      2.78073      0.54849      5.97162        -0.000293     -0.006339      0.002435
      0.88406     -0.62020     19.54786         0.000191      0.010977     -0.000811
      2.76399      1.80710     25.27476        -0.000021     -0.000624      0.000443
      2.76954     -0.44564     21.81514        -0.001031     -0.002633     -0.000475
      0.89292      0.35116      3.67186        -0.000324     -0.002235     -0.000074
      0.87780      2.01951     23.02534        -0.000769     -0.003858     -0.001323
      2.78218      2.85532      2.62244        -0.000307      0.005333     -0.001122
      2.76997      2.15875     19.51669        -0.000434     -0.007685     -0.001121
      0.87417     -0.68240     25.45765        -0.000413      0.001759      0.000234
      0.88823      2.73549      6.11444         0.000209      0.003689     -0.001974
 -----------------------------------------------------------------------------------
    total drift:                               -0.001723     -0.010170     -0.002366
```

The table follows the longest of each kind of bond that the unstrained crystal has, which are the contacts within 1.2 times an atom's nearest distance and under 1 Å longer than the sum of the covalent radii, or else under 1.1 times that sum, counting only a cation's distances to anions. Together, the steps are:

| strain (%) | stress (GPa) | energy (meV/atom) | volume (Å³/atom) | space group | longest Pb–N (Å) | longest Yb–N (Å) |
| --- | --- | --- | --- | --- | --- | --- |
| 0.00 | 0.044 | 0.00 | 21.428 | P1 | 2.513 | 2.361 |
| 3.00 | 2.667 | 5.79 | 21.671 | P1 | 2.485 | 2.457 |
| 6.09 | 3.348 | 18.61 | 21.903 | P1 | 2.457 | 2.719 |

At step 2 the atoms were still moving when the relaxation stopped, with a force of 135 meV/Å, so that row is no relaxed state. In the relaxed steps the other five stresses stay within 0.004 GPa of the unstrained cell's. The first step's rise in stress over its strain is 87.4 GPa, where the elastic tensor, calculated separately, gives 104.2 for a very small one. The work of a step is the mean of stress times volume at its two ends, times its logarithmic strain, summed over the components. Up to step 1 that comes to 5.5 meV per atom, against a rise in energy of 5.8.

The stress was at its highest in the last relaxed step, and the next step did not settle, so that stress, 2.67 GPa at a strain of 3.0%, is only a lower bound on this path's strength.

### The pull along [−1 0 0]

In Cartesian axes the pull is along (1.00, 0.00, 0.00). Each step adds a strain of 3% to the last cell.

Step 1:

```
point 1
DAV:  16    -0.480887099974E+03    0.36733E-06   -0.95776E-07 24170   0.727E-03
   1 F= -.48088710E+03 E0= -.48088710E+03  d E =0.000000E+00
  in kB     -40.84119   -30.54391   -10.83698     0.44562    -2.94803     0.16075
  largest force 1954.4 meV/Å
point 2
DAV:  15    -0.480977761419E+03    0.73640E-06   -0.21465E-06 27270   0.751E-03
   1 F= -.48097776E+03 E0= -.48097776E+03  d E =0.000000E+00
  in kB     -21.67922    -2.03690    -1.20732     0.23139    -0.69034     0.15115
  largest force 251.0 meV/Å
point 3
DAV:   9    -0.480978071014E+03   -0.20296E-06   -0.13183E-06 23390   0.652E-03
   1 F= -.48097807E+03 E0= -.48097807E+03  d E =0.000000E+00
  in kB     -21.13531    -1.39156    -1.56856    -0.40341    -0.45057     0.00214
  largest force 204.3 meV/Å
point 4
DAV:   8    -0.480978530789E+03   -0.52154E-06   -0.77726E-06 31560   0.152E-02
   1 F= -.48097853E+03 E0= -.48097853E+03  d E =0.000000E+00
  in kB     -21.58818    -1.97095    -1.69886    -0.08193    -0.53040     0.06646
  largest force 19.0 meV/Å
point 5
DAV:  10    -0.480978561296E+03    0.75989E-06   -0.67722E-07 17620   0.520E-03
   1 F= -.48097856E+03 E0= -.48097856E+03  d E =0.000000E+00
  in kB     -22.23523    -2.71821    -1.54669     0.57017    -0.72391     0.19730
  largest force 377.4 meV/Å
point 6
DAV:   9    -0.480978815513E+03   -0.37416E-06   -0.14351E-06 22520   0.814E-03
   1 F= -.48097882E+03 E0= -.48097882E+03  d E =0.000000E+00
  in kB     -21.50905    -1.91130    -1.42337    -0.04269    -0.57176     0.07615
  largest force 32.2 meV/Å
point 7
DAV:   9    -0.480979157101E+03   -0.39054E-07   -0.46363E-07 16590   0.530E-03
   1 F= -.48097916E+03 E0= -.48097916E+03  d E =0.000000E+00
  in kB     -21.77965    -2.24902    -1.61475     0.06961    -0.61106     0.09704
  largest force 110.9 meV/Å
point 8
DAV:   9    -0.480979378901E+03    0.91552E-06   -0.66456E-07 17560   0.798E-03
   1 F= -.48097938E+03 E0= -.48097938E+03  d E =0.000000E+00
  in kB     -21.78918    -2.28300    -1.51351     0.12363    -0.62295     0.10329
  largest force 134.9 meV/Å
point 9
DAV:  13    -0.480979874795E+03    0.43564E-06   -0.98723E-07 22050   0.592E-03
   1 F= -.48097987E+03 E0= -.48097987E+03  d E =0.000000E+00
  in kB     -21.94994    -2.59078    -1.18273     0.10512    -0.67489     0.09575
  largest force 163.2 meV/Å
point 10
DAV:   8    -0.480980214922E+03   -0.33547E-06   -0.63301E-06 31470   0.150E-02
   1 F= -.48098021E+03 E0= -.48098021E+03  d E =0.000000E+00
  in kB     -21.02508    -1.39735    -1.14024     0.32538    -0.47531     0.14606
  largest force 176.0 meV/Å
point 11
DAV:   9    -0.480980682004E+03   -0.33821E-06   -0.82943E-07 18060   0.766E-03
   1 F= -.48098068E+03 E0= -.48098068E+03  d E =0.000000E+00
  in kB     -21.06762    -1.42549    -1.25987    -0.47286    -0.51874     0.02945
  largest force 94.4 meV/Å
point 12
DAV:   9    -0.480981293106E+03   -0.76345E-06   -0.18526E-06 23770   0.786E-03
   1 F= -.48098129E+03 E0= -.48098129E+03  d E =0.000000E+00
  in kB     -21.83046    -2.42495    -1.52400     0.03036    -0.66234     0.10033
  largest force 136.5 meV/Å
point 13
DAV:   7    -0.480981766492E+03   -0.18563E-06   -0.52222E-06 27470   0.145E-02
   1 F= -.48098177E+03 E0= -.48098177E+03  d E =0.000000E+00
  in kB     -21.46372    -1.88076    -1.72934     0.01479    -0.57711     0.08907
  largest force 45.8 meV/Å
point 14
DAV:  12    -0.480963599567E+03    0.68864E-06   -0.58550E-06 32920   0.121E-02
   1 F= -.48096360E+03 E0= -.48096360E+03  d E =0.000000E+00
  in kB     -17.30168     4.10284    -1.82736     1.26114     0.16196     0.19821
  largest force 1213.2 meV/Å
point 15
DAV:  12    -0.480981999966E+03    0.61667E-06   -0.36064E-06 27930   0.985E-03
   1 F= -.48098200E+03 E0= -.48098200E+03  d E =0.000000E+00
  in kB     -20.51957    -0.87749    -1.63459    -0.34413    -0.42604     0.01316
  largest force 285.6 meV/Å
point 16
DAV:   8    -0.480982541248E+03   -0.70995E-06   -0.81290E-06 30750   0.163E-02
   1 F= -.48098254E+03 E0= -.48098254E+03  d E =0.000000E+00
  in kB     -20.82382    -1.13397    -1.68622    -0.15599    -0.47555     0.07405
  largest force 184.4 meV/Å
point 17
DAV:  10    -0.480982472024E+03    0.70987E-06   -0.97339E-07 19990   0.651E-03
   1 F= -.48098247E+03 E0= -.48098247E+03  d E =0.000000E+00
  in kB     -21.58576    -2.06710    -1.48650     0.44712    -0.55454     0.15447
  largest force 208.3 meV/Å
point 18
DAV:   9    -0.480982805879E+03   -0.59429E-06   -0.20141E-06 24160   0.885E-03
   1 F= -.48098281E+03 E0= -.48098281E+03  d E =0.000000E+00
  in kB     -21.08670    -1.56046    -1.54364    -0.04792    -0.50764     0.09034
  largest force 53.7 meV/Å
```

The last point's cell, positions and forces are:

```
  volume of cell :      476.01
      direct lattice vectors                 reciprocal lattice vectors
     3.974225020  0.001933883  0.001366956     0.251621182  0.000103066  0.000440251
    -0.002094473  4.674897412  0.102644315    -0.000108762  0.213600564  0.014019748
    -0.044075004 -1.679222534 25.583775452    -0.000013008 -0.000856989  0.039031000

 POSITION                                       TOTAL-FORCE (eV/Angst)
 -----------------------------------------------------------------------------------
      2.48831      3.42240      9.45906        -0.037701      0.038034      0.003091
      0.49143      0.47092     16.18066        -0.009606     -0.005923      0.000730
      2.88834      0.52890      2.57190        -0.000903      0.000430      0.002709
      0.86860     -1.04727     23.08411        -0.000648     -0.000699      0.002987
      2.47922      3.57185     14.03238        -0.011852      0.019331      0.000746
      0.50038      0.33555     11.59392        -0.031349     -0.042654     -0.001788
      1.18261      1.19110     11.66626         0.031444      0.041314      0.003012
      3.15500      2.71247     13.94373         0.012855     -0.016460     -0.000213
      0.89971      2.84543      3.66945        -0.000277     -0.000115      0.000422
      2.85486      1.31560     21.91225        -0.000399     -0.000113      0.001915
      1.21978      1.28267     16.30532         0.009720      0.008107      0.000246
      3.26395      2.65734      9.32611         0.037134     -0.038497     -0.004311
      2.88557      0.49501      5.95540         0.000355      0.000634     -0.000636
      0.87024     -0.98693     19.67631         0.000269     -0.001058      0.003839
      2.85200      1.24464     25.30584         0.000302     -0.000163      0.000789
      2.85621     -1.02134     21.93882         0.000281      0.000126     -0.004747
      0.90140      0.50408      3.65490         0.000483     -0.000962     -0.000672
      0.86765      1.29215     23.04811        -0.000179      0.000400     -0.004397
      2.88794      2.86651      2.59086         0.000129     -0.001125      0.000368
      2.85401      1.37707     19.53027        -0.000070     -0.000090     -0.002728
      0.86684     -1.10057     25.58516        -0.000121      0.000005     -0.001017
      0.89608      2.77430      6.10866         0.000132     -0.000523     -0.000345
 -----------------------------------------------------------------------------------
    total drift:                                0.002618      0.001079     -0.004511
```

The table follows the longest of each kind of bond that the unstrained crystal has, which are the contacts within 1.2 times an atom's nearest distance and under 1 Å longer than the sum of the covalent radii, or else under 1.1 times that sum, counting only a cation's distances to anions. Together, the steps are:

| strain (%) | stress (GPa) | energy (meV/atom) | volume (Å³/atom) | space group | longest Pb–N (Å) | longest Yb–N (Å) |
| --- | --- | --- | --- | --- | --- | --- |
| 0.00 | -0.020 | 0.00 | 21.428 | P1 | 2.513 | 2.361 |
| 3.00 | 1.972 | 3.75 | 21.637 | P1 | 2.502 | 2.342 |

At step 1 the atoms were still moving when the relaxation stopped, with a force of 54 meV/Å, so that row is no relaxed state. 

The crystal gave way or kept moving within the first step, so these steps don't measure its strength along this load.

### The shear on (0 0 −1) along [−1 0 0]

In Cartesian axes the plane's normal is (0.00, 0.03, -1.00), and the side that it faces slides along (1.00, 0.00, 0.00). Each step adds a strain of 4% to the last cell.

Step 1:

```
point 1
DAV:  16    -0.480991232364E+03    0.92114E-07   -0.29383E-06 27680   0.786E-03
   1 F= -.48099123E+03 E0= -.48099123E+03  d E =0.000000E+00
  in kB      -0.32283    -1.28551    -0.32717     2.29166    -0.41487    12.56009
  largest force 774.8 meV/Å
point 2
DAV:  12    -0.481053711368E+03   -0.80132E-06   -0.84219E-07 19180   0.585E-03
   1 F= -.48105371E+03 E0= -.48105371E+03  d E =0.000000E+00
  in kB      -0.36933    -1.62565    -0.37175     0.15408    -0.48416     1.48106
  largest force 72.3 meV/Å
point 3
DAV:   9    -0.481055356640E+03   -0.82699E-07   -0.64315E-06 27080   0.906E-03
   1 F= -.48105536E+03 E0= -.48105536E+03  d E =0.000000E+00
  in kB      -1.07759    -1.71597    -1.53859    -0.08804    -0.46986     1.59130
  largest force 11.9 meV/Å
point 4
DAV:  10    -0.481056139361E+03   -0.64090E-07   -0.22518E-06 24270   0.118E-02
   1 F= -.48105614E+03 E0= -.48105614E+03  d E =0.000000E+00
  in kB      -1.54516    -1.91443    -1.82179    -0.14539    -0.49487     1.51588
  largest force 37.8 meV/Å
point 5
DAV:  12    -0.481056679271E+03   -0.50152E-06   -0.86702E-07 20390   0.619E-03
   1 F= -.48105668E+03 E0= -.48105668E+03  d E =0.000000E+00
  in kB      -1.59572    -2.06797    -1.84167    -0.09784    -0.52291     1.21428
  largest force 56.0 meV/Å
point 6
DAV:   9    -0.481056780053E+03   -0.38853E-06   -0.26726E-06 24580   0.997E-03
   1 F= -.48105678E+03 E0= -.48105678E+03  d E =0.000000E+00
  in kB      -1.37035    -1.95043    -1.60931    -0.04172    -0.53745     1.11279
  largest force 25.6 meV/Å
point 7
DAV:   8    -0.481056903406E+03   -0.49674E-06   -0.92564E-06 32900   0.190E-02
   1 F= -.48105690E+03 E0= -.48105690E+03  d E =0.000000E+00
  in kB      -1.15709    -1.87744    -1.47131    -0.01213    -0.50058     1.11750
  largest force 23.4 meV/Å
point 8
DAV:   9    -0.481056955043E+03    0.34639E-06   -0.42191E-06 29030   0.115E-02
   1 F= -.48105696E+03 E0= -.48105696E+03  d E =0.000000E+00
  in kB      -0.98463    -1.95664    -1.20773     0.07888    -0.52521     1.01536
  largest force 61.4 meV/Å
point 9
DAV:  10    -0.481056472537E+03   -0.34583E-06   -0.33472E-06 26920   0.129E-02
   1 F= -.48105647E+03 E0= -.48105647E+03  d E =0.000000E+00
  in kB      -1.48698    -3.32638    -1.02018     0.41870    -0.78024     1.00719
  largest force 290.7 meV/Å
point 10
DAV:  11    -0.481057241731E+03   -0.55834E-06   -0.11071E-06 18920   0.770E-03
   1 F= -.48105724E+03 E0= -.48105724E+03  d E =0.000000E+00
  in kB      -0.98372    -1.79032    -1.22944    -0.00702    -0.50805     0.99226
  largest force 18.4 meV/Å
point 11
DAV:   9    -0.481057409535E+03   -0.98662E-06   -0.56041E-06 29810   0.110E-02
   1 F= -.48105741E+03 E0= -.48105741E+03  d E =0.000000E+00
  in kB      -1.66956    -2.50828    -1.68217     0.00959    -0.58475     1.00697
  largest force 88.5 meV/Å
point 12
DAV:   9    -0.481057480656E+03    0.27239E-06   -0.13547E-06 21960   0.773E-03
   1 F= -.48105748E+03 E0= -.48105748E+03  d E =0.000000E+00
  in kB      -1.51491    -2.31121    -1.60044     0.05645    -0.59026     0.97982
  largest force 84.7 meV/Å
point 13
DAV:  10    -0.481057270744E+03   -0.16294E-06   -0.17398E-06 23160   0.944E-03
   1 F= -.48105727E+03 E0= -.48105727E+03  d E =0.000000E+00
  in kB      -1.27794    -2.30333    -1.24621     0.22900    -0.73775     0.90026
  largest force 151.9 meV/Å
point 14
DAV:   9    -0.481057404315E+03   -0.43659E-06   -0.48652E-06 28040   0.998E-03
   1 F= -.48105740E+03 E0= -.48105740E+03  d E =0.000000E+00
  in kB      -0.63474    -1.19995    -1.08010    -0.05009    -0.45450     0.63827
  largest force 72.2 meV/Å
point 15
DAV:   9    -0.481057602192E+03   -0.54215E-06   -0.26922E-06 27160   0.102E-02
   1 F= -.48105760E+03 E0= -.48105760E+03  d E =0.000000E+00
  in kB      -1.25154    -1.94574    -1.48988     0.15992    -0.53666     0.70638
  largest force 93.9 meV/Å
point 16
DAV:   9    -0.481057632085E+03   -0.81774E-06   -0.76271E-06 29920   0.140E-02
   1 F= -.48105763E+03 E0= -.48105763E+03  d E =0.000000E+00
  in kB      -1.72142    -2.64460    -1.75566     0.08074    -0.52863     0.68647
  largest force 102.8 meV/Å
point 17
DAV:  10    -0.481057797701E+03   -0.34998E-06   -0.11028E-06 20430   0.806E-03
   1 F= -.48105780E+03 E0= -.48105780E+03  d E =0.000000E+00
  in kB      -1.78979    -2.46314    -1.95081    -0.00923    -0.48398     0.64554
  largest force 78.2 meV/Å
point 18
DAV:  12    -0.481057126904E+03    0.36637E-06   -0.70641E-07 20340   0.661E-03
   1 F= -.48105713E+03 E0= -.48105713E+03  d E =0.000000E+00
  in kB      -1.65423    -1.81043    -2.02462     0.18494    -0.61770     0.64546
  largest force 187.9 meV/Å
```

The last point's cell, positions and forces are:

```
  volume of cell :      475.40
      direct lattice vectors                 reciprocal lattice vectors
     3.857747187  0.002283381  0.003530295     0.259209171 -0.000334079  0.010569309
    -0.001618317  4.709801845  0.188558000    -0.000134600  0.211922177  0.010014533
    -1.066427125 -1.234749789 26.114779701    -0.000034069 -0.001530108  0.038218755

 POSITION                                       TOTAL-FORCE (eV/Angst)
 -----------------------------------------------------------------------------------
      2.06678      3.91104      9.85885         0.106310     -0.136892     -0.065196
     -0.27435      0.71521     16.62308        -0.011204     -0.004720     -0.007435
      2.85166      0.40259      2.56900        -0.001703     -0.001512      0.007619
     -0.10263     -0.62766     23.59845        -0.007902     -0.000522     -0.028958
      1.73850      3.94127     14.49656        -0.043812      0.064747      0.012531
     -0.03033      0.72839     11.99404         0.001378      0.003309     -0.001748
      0.55799      1.64095     11.83679        -0.007428     -0.007893      0.006054
      2.33014      3.04560     14.27262         0.045478     -0.070318     -0.010749
      0.91973      2.71406      3.76909         0.000925      0.009026     -0.006279
      1.82426      1.77529     22.43795         0.017410      0.000053      0.007430
      0.35677      1.60853     16.71600         0.008973      0.010432      0.008009
      2.66432      3.08932      9.44097        -0.104451      0.141328      0.066555
      2.84357      0.31130      6.00580         0.002580     -0.009287     -0.006346
     -0.09740     -0.51257     20.13636         0.002234      0.009682      0.004233
      1.81769      1.64191     25.88787        -0.003763     -0.005003      0.019610
      1.82744     -0.57783     22.40382        -0.007686      0.000911      0.007635
      0.92255      0.35263      3.70776        -0.000783      0.021203     -0.004586
     -0.10382      1.73103     23.62262        -0.000796     -0.002498     -0.008057
      2.85247      2.75648      2.63537        -0.007502     -0.006620     -0.002174
      1.83387      1.88461     20.05538        -0.004062     -0.004937      0.000388
     -0.11357     -0.72640     26.10766         0.005647     -0.005458      0.001542
      0.89873      2.59712      6.19938         0.010159     -0.005030     -0.000079
 -----------------------------------------------------------------------------------
    total drift:                               -0.004951      0.014116      0.002068
```

The table follows the longest of each kind of bond that the unstrained crystal has, which are the contacts within 1.2 times an atom's nearest distance and under 1 Å longer than the sum of the covalent radii, or else under 1.1 times that sum, counting only a cation's distances to anions. Together, the steps are:

| strain (%) | stress (GPa) | energy (meV/atom) | volume (Å³/atom) | space group | longest Pb–N (Å) | longest Yb–N (Å) |
| --- | --- | --- | --- | --- | --- | --- |
| 0.00 | 0.010 | 0.00 | 21.428 | P1 | 2.513 | 2.361 |
| 4.00 | 0.064 | 0.37 | 21.609 | P1 | 2.511 | 2.362 |

At step 1 the atoms were still moving when the relaxation stopped, with a force of 188 meV/Å, so that row is no relaxed state. 

The crystal gave way or kept moving within the first step, so these steps don't measure its strength along this load.

### All the loads

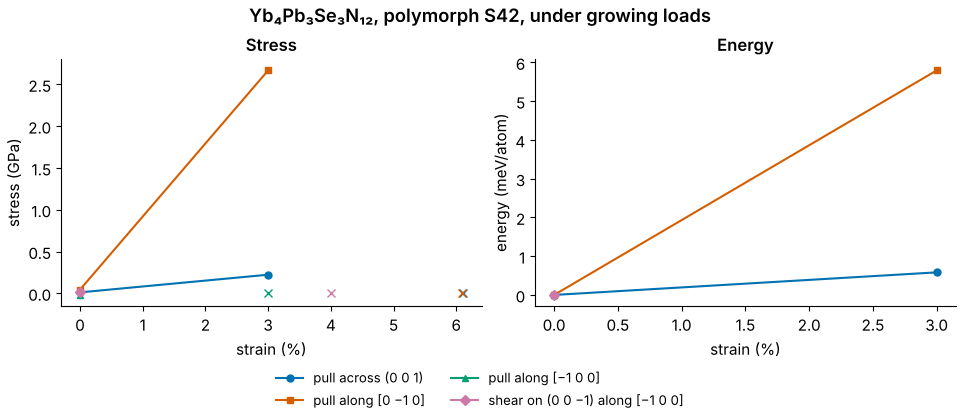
The stress (left) and the energy (right) of polymorph S42 along each load, with the other strains and the atoms relaxed at every step. A curve that ends without a peak gives only a lower bound on its strength. A cross at zero stress marks the strain of a further step, which isn't drawn since its atoms didn't settle.

The 4f shell of Yb is in the core here, and was in the valence in the polymorph's first relaxation, and this cell is 5.4% smaller in volume than that one. No error bar covers that change, and any gap of these cells has no 4f levels, so it isn't comparable with that relaxation's. With the 4f shell in the core, the cell at rest has a gap on this mesh. It is treated as a metal only because its first relaxation, with that shell in the valence, had none, and any part that 4f bands at the Fermi level play is missed. In the pull across (0 0 1), the atoms were still moving when the last step stopped, with a force of 58 meV/Å. In the pull along [0 −1 0], the atoms were still moving when the last step stopped, with a force of 135 meV/Å. In the pull along [−1 0 0], the atoms were still moving when the last step stopped, with a force of 54 meV/Å. In the shear on (0 0 −1) along [−1 0 0], the atoms were still moving when the last step stopped, with a force of 188 meV/Å. These strengths are for a perfect crystal at 0 K, with its symmetry kept, and along these loads alone. The weakest direction may be another, and vibrations and flaws would lower them all. Their ranges come from the steps' size alone, and leave out the k-mesh and the functional's error.

These runs' unstrained cell had stopped short of its minimum: a later relaxation ended slightly lower, with some atoms well away from their places here. So the values may be off by more than their error bars or ranges, most of all for the softest strains.

## Vibrations at the zone centre, in DFT: polymorph S42 of Yb4Pb3Se3N12

### The relaxed cell

A calculation with spin can converge on a state that isn't the lowest. With a U, here 4.28 eV on Yb, several fillings of a partly filled shell can each be self-consistent too. So a single point in r²SCAN+rVV10+U came before the relaxation, on a coarse k-mesh and with scf.lower_state_search set to standard. At that setting our DFT code can try other magnetic orders of the same cell and keep a lower one. It doesn't always try any, and no setting proves that a state is the lowest.

That run ended at an energy of -112022.7799 eV, with a net moment of 0.11 μB in its cell. It left the order that it started from, going from parallel moments on 4 Yb to opposed moments (2 Yb up, 2 Yb down). The relaxed cell has a net moment of 0.00 μB, with opposed moments (2 Yb up, 2 Yb down). The table has each atom that was given a starting moment or ended either run with at least 0.3 μB. These moments needn't add up to the cell's.

| Atom | Start (μB) | After the single point (μB) | Relaxed (μB) |
|---|---:|---:|---:|
| Yb1 | 0.74 | 0.97 | 0.97 |
| Yb2 | 0.74 | 0.97 | 0.97 |
| Yb3 | 0.74 | -0.93 | -0.97 |
| Yb4 | 0.74 | -0.96 | -0.97 |

Frequencies are curvatures of the energy at its minimum, and a low one moves a lot with a small error in the structure. So the cell and the atoms were relaxed again with the settings that give the forces: r²SCAN+rVV10 with a Hubbard U of 4.28 eV on Yb in our DFT code, with projector-augmented waves up to 500 eV and a mesh of 9×8×2 k-points through Γ. All the runs here are without spin–orbit coupling. Our DFT code's steps follow, between which the energy can also shift slightly as the basis follows the cell. The aim was forces under 0.004 eV/Å and stresses under 0.01 GPa.

| Step | Energy above the lowest (meV/atom) | Largest force component (eV/Å) | Pressure (GPa) |
| --- | --- | --- | --- |
| 1 | 6.451 | 0.6038 | -0.625 |
| 2 | 2.675 | 0.1825 | -0.092 |
| 3 | 2.288 | 0.1050 | 0.011 |
| 4 | 2.222 | 0.0703 | -0.019 |
| 5 | 2.188 | 0.1193 | -0.032 |
| 6 | 2.145 | 0.0842 | -0.023 |
| 7 | 2.020 | 0.0522 | -0.036 |
| 8 | 1.842 | 0.1200 | -0.033 |
| 9 | 1.626 | 0.1595 | -0.049 |
| 10 | 1.504 | 0.3142 | 0.079 |
| 11 | 1.391 | 0.3603 | -0.117 |
| 12 | 1.319 | 0.3749 | -0.078 |
| 13 | 1.272 | 0.1528 | -0.040 |
| 14 | 1.221 | 0.1783 | -0.045 |
| 15 | 1.119 | 0.1369 | -0.038 |
| 16 | 1.011 | 0.1738 | -0.051 |
| 17 | 0.935 | 0.1994 | -0.069 |
| 18 | 0.769 | 0.0139 | 0.028 |
| 19 | 0.711 | 0.0379 | -0.033 |
| 20 | 0.690 | 0.0310 | -0.029 |
| 21 | 0.651 | 0.0474 | -0.032 |
| 22 | 0.617 | 0.1787 | -0.056 |
| 23 | 0.599 | 0.2238 | 0.030 |
| 24 | 0.563 | 0.1925 | -0.004 |
| 25 | 0.547 | 0.2377 | 0.053 |
| 26 | 0.477 | 0.0084 | 0.001 |
| 27 | 0.441 | 0.0836 | -0.039 |
| 28 | 0.410 | 0.2473 | -0.066 |
| 29 | 0.389 | 0.1319 | -0.053 |
| 30 | 0.358 | 0.1858 | -0.083 |
| 31 | 0.306 | 0.0768 | -0.010 |
| 32 | 0.289 | 0.3033 | -0.046 |
| 33 | 0.268 | 0.0860 | -0.028 |
| 34 | 0.241 | 0.1008 | -0.047 |
| 35 | 0.218 | 0.1277 | -0.052 |
| 36 | 0.199 | 0.1693 | -0.043 |
| 37 | 0.174 | 0.0540 | -0.006 |
| 38 | 0.146 | 0.1194 | -0.038 |
| 39 | 0.130 | 0.0447 | 0.010 |
| 40 | 0.123 | 0.1625 | -0.034 |
| 41 | 0.113 | 0.0728 | 0.006 |
| 42 | 0.104 | 0.0818 | 0.012 |
| 43 | 0.076 | 0.0657 | 0.011 |
| 44 | 0.057 | 0.0972 | -0.008 |
| 45 | 0.040 | 0.0837 | -0.024 |
| 46 | 0.026 | 0.0195 | -0.014 |
| 47 | 0.017 | 0.0486 | -0.021 |
| 48 | 0.012 | 0.0443 | -0.016 |
| 49 | 0.008 | 0.0250 | -0.005 |
| 50 | 0.006 | 0.0098 | 0.007 |
| 51 | 0.006 | 0.0244 | 0.002 |
| 52 | 0.004 | 0.0155 | 0.003 |
| 53 | 0.003 | 0.0084 | 0.001 |
| 54 | 0.002 | 0.0036 | -0.001 |
| 55 | 0.001 | 0.0046 | 0.001 |
| 56 | 0.001 | 0.0056 | -0.004 |
| 57 | 0.001 | 0.0115 | -0.004 |
| 58 | 0.000 | 0.0054 | 0.000 |
| 59 | 0.000 | 0.0043 | -0.002 |
| 60 | 0.000 | 0.0041 | -0.002 |
| 61 | 0.000 | 0.0027 | -0.001 |
| 62 | 0.261 | 0.0036 | 0.001 |

The volume went from 22.647 to 21.284 Å³ per atom. The total energy at rest is -5091.9535 eV per atom, which compares only with runs of the same build and settings and the same U. The space group is P1 and the point group 1. The gap on this mesh is 0.37 eV. The primitive cell that it returned, averaged over that symmetry, has these vectors, as rows in Å. They fix the Cartesian axes x, y and z of every tensor below:

```
 3.8700   0.0017   0.0031
-0.0021   4.7007   0.0038
-0.0334  -2.2682  25.7381
```

| Atom | Fractional coordinates in the primitive cell | Moment (μB) |
| --- | --- | --- |
| N1 | 0.63403 -0.10063 0.36435 | 0.00 |
| N2 | 0.12929 0.35479 0.63416 | 0.00 |
| N3 | 0.72562 0.15276 0.09933 | -0.01 |
| N4 | 0.22495 0.05730 0.90158 | -0.01 |
| N5 | 0.64346 0.99439 0.54410 | 0.00 |
| N6 | 0.14433 0.26268 0.45382 | 0.00 |
| N7 | 0.30700 0.45253 0.45323 | 0.00 |
| N8 | 0.80577 0.80397 0.54398 | 0.00 |
| N9 | 0.22579 0.67810 0.14240 | 0.00 |
| N10 | 0.72478 0.53450 0.85251 | 0.00 |
| N11 | 0.31837 0.52776 0.63383 | 0.00 |
| N12 | 0.82575 0.72773 0.36300 | 0.00 |
| Se1 | 0.72612 0.23230 0.23297 | 0.00 |
| Se2 | 0.22446 -0.00445 0.76686 | 0.00 |
| Se3 | 0.72525 0.59893 0.98672 | 0.00 |
| Yb1 | 0.72478 0.03663 0.85459 | 0.97 |
| Yb2 | 0.22581 0.17651 0.14409 | 0.97 |
| Yb3 | 0.22494 0.55802 0.89912 | -0.97 |
| Yb4 | 0.72564 0.65502 0.09784 | -0.97 |
| Pb1 | 0.72448 0.48998 0.76004 | 0.00 |
| Pb2 | 0.22529 0.10484 0.99915 | 0.00 |
| Pb3 | 0.22611 0.71782 0.23685 | 0.00 |

The spins are collinear and not all parallel, with 0.0 μB in the cell: opposed moments (2 Yb up, 2 Yb down), reached from a parallel start; the magnetic calculations found this polymorph's lowest order in another arrangement of its atoms, so it isn't used here.

The U is the same as in the magnetic calculations, where it is matched to HSE06. A U belongs to its program's projectors, so this one is our DFT code's alone.

The tensors are averaged over the crystal's symmetry without its spins, which this order may break slightly.

### Displaced cells and force constants

Each atom that symmetry doesn't relate to an earlier one was moved by 0.015 Å, in as many directions as its site's symmetry needs, and in both senses unless symmetry turns one into the other. That takes 132 cells, where there would be 132 without symmetry. Our DFT code returned these energies in eV (at zero smearing) and forces along x, y and z in eV/Å, with the shifts in Å:

```
at rest; energy -112022.977289
N1 -0.00121 0.00149 0.00022
N2 -0.00101 -0.00117 -0.00020
N3 -0.00006 -0.00029 -0.00028
N4 0.00000 0.00036 0.00006
N5 -0.00255 0.00360 -0.00001
N6 -0.00238 -0.00333 0.00007
N7 0.00234 0.00322 -0.00001
N8 0.00251 -0.00356 -0.00003
N9 0.00010 -0.00044 -0.00016
N10 -0.00005 -0.00021 0.00009
N11 0.00098 0.00122 -0.00007
N12 0.00114 -0.00159 0.00001
Se1 0.00001 -0.00026 0.00011
Se2 -0.00007 -0.00007 -0.00011
Se3 0.00001 0.00004 0.00023
Yb1 -0.00003 -0.00036 0.00005
Yb2 0.00013 0.00026 -0.00011
Yb3 0.00010 0.00053 -0.00003
Yb4 -0.00006 0.00073 -0.00010
Pb1 0.00007 0.00015 -0.00022
Pb2 0.00003 -0.00030 0.00035
Pb3 0.00003 0.00000 0.00015

N1 moved by 0.01500 0.00001 0.00001; energy -112022.969481
N1 -1.04721 1.14973 0.05342
N2 -0.00105 -0.00121 -0.00021
N3 -0.00007 -0.00028 -0.00062
N4 0.00000 0.00036 -0.00034
N5 -0.00256 0.00360 0.00004
N6 -0.00097 -0.00279 -0.00003
N7 0.00201 0.00266 -0.00063
N8 0.00252 -0.00356 0.00001
N9 0.00012 -0.00047 0.00040
N10 -0.00005 -0.00021 -0.00028
N11 0.00101 0.00126 -0.00007
N12 1.04528 -1.14950 -0.04901
Se1 0.00029 -0.00030 -0.00088
Se2 -0.00007 -0.00007 -0.00029
Se3 0.00001 0.00004 0.00004
Yb1 -0.00003 -0.00037 0.00032
Yb2 0.00013 0.00029 0.00001
Yb3 0.00010 0.00053 0.00026
Yb4 -0.00005 0.00074 0.00007
Pb1 0.00007 0.00015 0.00009
Pb2 0.00002 -0.00030 0.00069
Pb3 0.00055 -0.00028 -0.00299

N1 moved by -0.01500 -0.00001 -0.00001; energy -112022.969722
N1 1.00374 -1.05758 -0.04920
N2 -0.00097 -0.00112 -0.00019
N3 -0.00006 -0.00030 0.00007
N4 0.00000 0.00037 0.00049
N5 -0.00254 0.00360 -0.00006
N6 -0.00377 -0.00390 0.00019
N7 0.00267 0.00380 0.00063
N8 0.00250 -0.00356 -0.00007
N9 0.00007 -0.00041 -0.00073
N10 -0.00005 -0.00022 0.00050
N11 0.00094 0.00118 -0.00006
N12 -1.00188 1.05710 0.04506
Se1 -0.00028 -0.00019 0.00109
Se2 -0.00007 -0.00007 0.00008
Se3 0.00001 0.00004 0.00045
Yb1 -0.00003 -0.00036 -0.00024
Yb2 0.00013 0.00024 -0.00023
Yb3 0.00010 0.00053 -0.00036
Yb4 -0.00006 0.00073 -0.00029
Pb1 0.00007 0.00015 -0.00055
Pb2 0.00003 -0.00030 -0.00002
Pb3 -0.00050 0.00027 0.00345

N1 moved by -0.00001 0.01500 0.00001; energy -112022.968484
N1 1.05384 -1.16444 -0.05208
N2 -0.00096 -0.00111 -0.00019
N3 -0.00010 -0.00031 0.00006
N4 0.00000 0.00037 0.00058
N5 -0.00255 0.00361 -0.00006
N6 -0.00249 -0.00340 0.00114
N7 0.00240 0.00440 0.00001
N8 0.00251 -0.00357 -0.00006
N9 0.00008 -0.00041 -0.00021
N10 -0.00005 -0.00022 0.00059
N11 0.00093 0.00117 -0.00006
N12 -1.05365 1.16282 0.04852
Se1 -0.00008 0.00017 0.00031
Se2 -0.00007 -0.00007 0.00012
Se3 0.00001 0.00004 0.00050
Yb1 -0.00003 -0.00036 -0.00030
Yb2 0.00017 0.00035 -0.00021
Yb3 0.00010 0.00052 -0.00043
Yb4 -0.00005 0.00073 -0.00033
Pb1 0.00007 0.00015 -0.00062
Pb2 0.00002 -0.00030 -0.00010
Pb3 -0.00008 -0.00013 0.00284

N1 moved by 0.00001 -0.01500 -0.00001; energy -112022.968120
N1 -1.15625 1.23122 0.05703
N2 -0.00106 -0.00122 -0.00021
N3 -0.00003 -0.00028 -0.00058
N4 0.00000 0.00036 -0.00043
N5 -0.00255 0.00359 0.00004
N6 -0.00230 -0.00329 -0.00099
N7 0.00231 0.00207 -0.00001
N8 0.00250 -0.00355 0.00000
N9 0.00011 -0.00048 -0.00016
N10 -0.00005 -0.00021 -0.00037
N11 0.00102 0.00128 -0.00007
N12 1.15598 -1.22985 -0.05326
Se1 0.00008 -0.00069 -0.00003
Se2 -0.00007 -0.00007 -0.00033
Se3 0.00001 0.00004 -0.00002
Yb1 -0.00003 -0.00037 0.00038
Yb2 0.00010 0.00018 -0.00004
Yb3 0.00010 0.00053 0.00033
Yb4 -0.00007 0.00074 0.00011
Pb1 0.00007 0.00015 0.00016
Pb2 0.00003 -0.00030 0.00076
Pb3 0.00012 0.00014 -0.00233

N1 moved by -0.00002 -0.00132 0.01494; energy -112022.977248
N1 -0.03543 0.03973 -0.00173
N2 -0.00102 -0.00117 -0.00021
N3 -0.00015 -0.00028 -0.00020
N4 0.00000 0.00036 0.00006
N5 -0.00259 0.00366 -0.00007
N6 -0.00256 -0.00232 0.00149
N7 0.00169 0.00303 0.00052
N8 0.00254 -0.00361 -0.00008
N9 0.00003 -0.00045 -0.00024
N10 -0.00005 -0.00021 0.00010
N11 0.00098 0.00123 -0.00007
N12 0.03670 -0.04024 -0.00209
Se1 -0.00039 -0.00054 0.00070
Se2 -0.00007 -0.00007 -0.00011
Se3 0.00001 0.00004 0.00023
Yb1 -0.00003 -0.00036 0.00005
Yb2 0.00027 0.00025 0.00006
Yb3 0.00010 0.00053 -0.00004
Yb4 -0.00005 0.00074 -0.00009
Pb1 0.00007 0.00015 -0.00022
Pb2 0.00002 -0.00030 0.00034
Pb3 -0.00006 -0.00015 0.00161

N1 moved by 0.00002 0.00132 -0.01494; energy -112022.977231
N1 0.05335 -0.05901 0.00311
N2 -0.00101 -0.00116 -0.00020
N3 0.00002 -0.00030 -0.00036
N4 0.00000 0.00036 0.00005
N5 -0.00251 0.00354 0.00005
N6 -0.00221 -0.00431 -0.00131
N7 0.00297 0.00341 -0.00050
N8 0.00248 -0.00352 0.00001
N9 0.00016 -0.00044 -0.00011
N10 -0.00005 -0.00021 0.00009
N11 0.00097 0.00122 -0.00006
N12 -0.05474 0.05927 0.00118
Se1 0.00044 0.00003 -0.00051
Se2 -0.00007 -0.00007 -0.00011
Se3 0.00001 0.00004 0.00024
Yb1 -0.00003 -0.00036 0.00005
Yb2 -0.00001 0.00027 -0.00029
Yb3 0.00010 0.00053 -0.00003
Yb4 -0.00007 0.00073 -0.00011
Pb1 0.00007 0.00015 -0.00021
Pb2 0.00003 -0.00030 0.00035
Pb3 0.00012 0.00015 -0.00133

N2 moved by 0.01500 0.00001 0.00001; energy -112022.969707
N1 -0.00124 0.00153 0.00022
N2 -1.01566 -1.14740 0.00778
N3 -0.00006 -0.00029 0.00003
N4 -0.00001 0.00036 0.00048
N5 -0.00118 0.00307 0.00014
N6 -0.00238 -0.00334 0.00001
N7 0.00235 0.00322 -0.00004
N8 0.00212 -0.00300 0.00054
N9 0.00010 -0.00045 0.00016
N10 -0.00004 -0.00021 -0.00059
N11 1.01386 1.14758 -0.01213
N12 0.00118 -0.00163 0.00002
Se1 0.00001 -0.00026 0.00027
Se2 0.00011 -0.00014 0.00086
Se3 0.00001 0.00004 0.00044
Yb1 -0.00002 -0.00038 -0.00018
Yb2 0.00013 0.00026 -0.00034
Yb3 0.00011 0.00053 -0.00017
Yb4 -0.00006 0.00073 -0.00037
Pb1 0.00065 0.00008 0.00301
Pb2 0.00003 -0.00029 0.00000
Pb3 0.00003 0.00000 -0.00014

N2 moved by -0.01500 -0.00001 -0.00001; energy -112022.969926
N1 -0.00117 0.00144 0.00021
N2 0.97593 1.05785 -0.00722
N3 -0.00006 -0.00029 -0.00063
N4 0.00001 0.00036 -0.00039
N5 -0.00391 0.00416 -0.00018
N6 -0.00237 -0.00333 0.00012
N7 0.00233 0.00322 0.00003
N8 0.00289 -0.00416 -0.00061
N9 0.00009 -0.00044 -0.00052
N10 -0.00006 -0.00022 0.00078
N11 -0.97422 -1.05787 0.01121
N12 0.00110 -0.00154 0.00000
Se1 0.00001 -0.00026 -0.00007
Se2 -0.00025 -0.00002 -0.00107
Se3 0.00002 0.00004 0.00000
Yb1 -0.00004 -0.00035 0.00028
Yb2 0.00013 0.00027 0.00014
Yb3 0.00008 0.00053 0.00012
Yb4 -0.00006 0.00073 0.00019
Pb1 -0.00050 0.00022 -0.00361
Pb2 0.00002 -0.00030 0.00073
Pb3 0.00003 0.00000 0.00047

N2 moved by -0.00001 0.01500 0.00001; energy -112022.967888
N1 -0.00125 0.00154 0.00022
N2 -1.15385 -1.26427 0.00943
N3 -0.00006 -0.00029 0.00009
N4 -0.00001 0.00036 0.00038
N5 -0.00244 0.00350 0.00101
N6 -0.00237 -0.00333 0.00001
N7 0.00234 0.00321 -0.00004
N8 0.00242 -0.00243 0.00000
N9 0.00009 -0.00045 0.00021
N10 -0.00005 -0.00020 0.00012
N11 1.15393 1.26323 -0.01340
N12 0.00118 -0.00164 0.00002
Se1 0.00001 -0.00026 0.00030
Se2 -0.00019 0.00017 0.00017
Se3 0.00001 0.00004 0.00050
Yb1 -0.00003 -0.00030 -0.00009
Yb2 0.00013 0.00026 -0.00038
Yb3 0.00009 0.00052 -0.00025
Yb4 -0.00006 0.00074 -0.00041
Pb1 0.00007 -0.00010 0.00234
Pb2 0.00003 -0.00030 -0.00004
Pb3 0.00003 0.00000 -0.00019

N2 moved by 0.00001 -0.01500 -0.00001; energy -112022.968263
N1 -0.00116 0.00143 0.00021
N2 1.05027 1.19396 -0.00860
N3 -0.00006 -0.00029 -0.00068
N4 0.00000 0.00037 -0.00031
N5 -0.00269 0.00372 -0.00105
N6 -0.00238 -0.00334 0.00012
N7 0.00234 0.00322 0.00003
N8 0.00262 -0.00473 -0.00006
N9 0.00010 -0.00044 -0.00057
N10 -0.00005 -0.00023 0.00010
N11 -1.05039 -1.19277 0.01227
N12 0.00109 -0.00153 0.00000
Se1 0.00001 -0.00026 -0.00010
Se2 0.00005 -0.00032 -0.00045
Se3 0.00001 0.00003 -0.00005
Yb1 -0.00002 -0.00043 0.00023
Yb2 0.00013 0.00027 0.00017
Yb3 0.00010 0.00054 0.00020
Yb4 -0.00006 0.00073 0.00023
Pb1 0.00006 0.00039 -0.00299
Pb2 0.00003 -0.00029 0.00076
Pb3 0.00003 0.00000 0.00052

N2 moved by -0.00002 -0.00132 0.01494; energy -112022.977149
N1 -0.00121 0.00149 0.00021
N2 0.11388 0.12790 -0.00841
N3 -0.00007 -0.00029 -0.00024
N4 0.00008 0.00037 0.00011
N5 -0.00239 0.00462 0.00136
N6 -0.00233 -0.00328 0.00001
N7 0.00231 0.00317 -0.00004
N8 0.00314 -0.00378 0.00040
N9 0.00009 -0.00044 -0.00012
N10 0.00003 -0.00023 0.00033
N11 -0.11513 -0.12844 0.00400
N12 0.00114 -0.00159 0.00001
Se1 0.00001 -0.00026 0.00013
Se2 0.00026 -0.00001 0.00014
Se3 0.00002 0.00003 0.00024
Yb1 -0.00015 -0.00036 0.00034
Yb2 0.00013 0.00026 -0.00014
Yb3 0.00008 0.00053 -0.00009
Yb4 -0.00005 0.00073 -0.00013
Pb1 0.00014 -0.00014 0.00145
Pb2 0.00002 -0.00029 0.00033
Pb3 0.00003 0.00000 0.00011

N2 moved by 0.00002 0.00132 -0.01494; energy -112022.977185
N1 -0.00120 0.00148 0.00022
N2 -0.09679 -0.10855 0.00340
N3 -0.00006 -0.00029 -0.00032
N4 -0.00008 0.00036 0.00000
N5 -0.00273 0.00255 -0.00143
N6 -0.00242 -0.00339 0.00012
N7 0.00237 0.00326 0.00003
N8 0.00187 -0.00335 -0.00049
N9 0.00010 -0.00044 -0.00020
N10 -0.00013 -0.00020 -0.00012
N11 0.09800 0.10922 0.00047
N12 0.00114 -0.00159 0.00001
Se1 0.00001 -0.00026 0.00009
Se2 -0.00037 -0.00014 -0.00035
Se3 0.00001 0.00004 0.00023
Yb1 0.00010 -0.00036 -0.00022
Yb2 0.00013 0.00026 -0.00009
Yb3 0.00011 0.00053 0.00002
Yb4 -0.00006 0.00073 -0.00008
Pb1 -0.00001 0.00044 -0.00185
Pb2 0.00003 -0.00030 0.00037
Pb3 0.00003 0.00000 0.00019

N3 moved by 0.01500 0.00001 0.00001; energy -112022.976414
N1 -0.00121 0.00146 0.00013
N2 -0.00101 -0.00116 -0.00020
N3 -0.11668 -0.00034 -0.00309
N4 -0.00166 0.00036 0.00001
N5 -0.00255 0.00360 -0.00001
N6 -0.00238 -0.00333 0.00007
N7 0.00234 0.00322 -0.00001
N8 0.00251 -0.00356 -0.00003
N9 0.02231 -0.00049 -0.00010
N10 -0.00044 -0.00021 0.00012
N11 0.00098 0.00122 -0.00006
N12 0.00110 -0.00158 0.00012
Se1 0.01241 -0.00026 0.00010
Se2 -0.00006 -0.00008 -0.00012
Se3 0.00204 0.00003 0.00030
Yb1 0.00001 -0.00036 0.00004
Yb2 0.05377 0.00035 0.00231
Yb3 0.00050 0.00051 -0.00008
Yb4 0.03042 0.00074 0.00026
Pb1 0.00008 0.00015 -0.00023
Pb2 -0.00174 -0.00030 0.00036
Pb3 -0.00072 0.00003 0.00012

N3 moved by -0.01500 -0.00001 -0.00001; energy -112022.976416
N1 -0.00121 0.00152 0.00030
N2 -0.00101 -0.00116 -0.00020
N3 0.11654 -0.00028 -0.00299
N4 0.00166 0.00037 0.00002
N5 -0.00255 0.00360 -0.00001
N6 -0.00237 -0.00333 0.00007
N7 0.00234 0.00322 -0.00001
N8 0.00251 -0.00356 -0.00003
N9 -0.02212 -0.00037 -0.00018
N10 0.00033 -0.00021 0.00012
N11 0.00097 0.00122 -0.00007
N12 0.00118 -0.00161 -0.00010
Se1 -0.01238 -0.00023 0.00008
Se2 -0.00007 -0.00008 -0.00012
Se3 -0.00201 0.00004 0.00030
Yb1 -0.00006 -0.00036 0.00004
Yb2 -0.05352 0.00020 0.00236
Yb3 -0.00031 0.00052 -0.00008
Yb4 -0.03053 0.00070 0.00022
Pb1 0.00006 0.00015 -0.00023
Pb2 0.00179 -0.00030 0.00036
Pb3 0.00077 -0.00004 0.00016

N3 moved by -0.00001 0.01500 0.00001; energy -112022.976630
N1 -0.00120 0.00147 0.00023
N2 -0.00101 -0.00116 -0.00020
N3 0.00000 -0.08766 -0.00126
N4 0.00000 0.00162 0.00004
N5 -0.00255 0.00360 -0.00001
N6 -0.00238 -0.00333 0.00007
N7 0.00234 0.00322 -0.00001
N8 0.00251 -0.00356 -0.00003
N9 0.00007 0.03205 -0.00011
N10 -0.00005 -0.00022 0.00012
N11 0.00098 0.00122 -0.00006
N12 0.00113 -0.00159 0.00002
Se1 0.00002 0.00007 0.00053
Se2 -0.00007 0.00002 -0.00013
Se3 0.00001 0.00486 0.00039
Yb1 -0.00003 -0.00073 -0.00001
Yb2 0.00011 0.03507 0.00106
Yb3 0.00009 0.00014 -0.00009
Yb4 -0.00007 0.01060 -0.00093
Pb1 0.00007 0.00002 -0.00021
Pb2 0.00002 0.00429 0.00017
Pb3 0.00002 -0.00001 0.00044

N3 moved by 0.00001 -0.01500 -0.00001; energy -112022.976635
N1 -0.00122 0.00151 0.00020
N2 -0.00101 -0.00116 -0.00020
N3 -0.00013 0.08767 0.00110
N4 0.00000 -0.00088 0.00028
N5 -0.00255 0.00360 -0.00001
N6 -0.00238 -0.00333 0.00007
N7 0.00234 0.00322 0.00000
N8 0.00251 -0.00356 -0.00003
N9 0.00012 -0.03291 0.00089
N10 -0.00005 -0.00020 0.00001
N11 0.00097 0.00122 -0.00007
N12 0.00115 -0.00160 0.00000
Se1 0.00000 -0.00065 -0.00050
Se2 -0.00007 -0.00018 -0.00007
Se3 0.00002 -0.00479 -0.00035
Yb1 -0.00003 0.00000 0.00013
Yb2 0.00015 -0.03458 -0.00203
Yb3 0.00010 0.00089 0.00013
Yb4 -0.00004 -0.00968 0.00067
Pb1 0.00007 0.00027 -0.00023
Pb2 0.00003 -0.00489 0.00043
Pb3 0.00003 0.00004 -0.00040

N3 moved by -0.00002 -0.00132 0.01494; energy -112022.976258
N1 -0.00155 0.00181 0.00033
N2 -0.00069 -0.00079 -0.00013
N3 0.00015 0.00625 -0.13738
N4 -0.00001 0.00026 0.00484
N5 -0.00254 0.00359 -0.00001
N6 -0.00239 -0.00335 0.00006
N7 0.00235 0.00323 -0.00001
N8 0.00250 -0.00355 -0.00003
N9 0.00010 -0.00457 -0.02313
N10 -0.00005 -0.00026 0.00229
N11 0.00065 0.00085 -0.00001
N12 0.00150 -0.00190 0.00013
Se1 -0.00003 0.00076 0.01361
Se2 -0.00007 -0.00008 0.00153
Se3 0.00001 -0.00023 -0.00044
Yb1 -0.00003 -0.00029 -0.00163
Yb2 0.00000 -0.00173 0.08205
Yb3 0.00010 0.00050 -0.00047
Yb4 -0.00012 0.00106 0.05600
Pb1 0.00007 0.00017 -0.00252
Pb2 0.00002 -0.00076 0.00232
Pb3 0.00003 -0.00098 0.00266

N3 moved by 0.00002 0.00132 -0.01494; energy -112022.976269
N1 -0.00086 0.00117 0.00011
N2 -0.00135 -0.00155 -0.00028
N3 -0.00027 -0.00699 0.13608
N4 0.00000 0.00047 -0.00485
N5 -0.00256 0.00361 -0.00001
N6 -0.00237 -0.00331 0.00007
N7 0.00233 0.00320 0.00000
N8 0.00251 -0.00357 -0.00003
N9 0.00009 0.00359 0.02265
N10 -0.00005 -0.00017 -0.00215
N11 0.00131 0.00161 -0.00012
N12 0.00078 -0.00128 -0.00011
Se1 0.00005 -0.00126 -0.01327
Se2 -0.00006 -0.00007 -0.00179
Se3 0.00001 0.00033 0.00094
Yb1 -0.00003 -0.00043 0.00179
Yb2 0.00026 0.00234 -0.08085
Yb3 0.00010 0.00054 0.00048
Yb4 0.00000 0.00050 -0.05652
Pb1 0.00007 0.00012 0.00212
Pb2 0.00003 0.00017 -0.00199
Pb3 0.00003 0.00098 -0.00229

N4 moved by 0.01500 0.00001 0.00001; energy -112022.976413
N1 -0.00120 0.00148 0.00022
N2 -0.00102 -0.00117 -0.00013
N3 -0.00172 -0.00029 -0.00032
N4 -0.11695 0.00027 0.00250
N5 -0.00255 0.00360 -0.00001
N6 -0.00238 -0.00333 0.00007
N7 0.00234 0.00322 0.00000
N8 0.00251 -0.00356 -0.00003
N9 -0.00045 -0.00044 -0.00018
N10 0.01498 -0.00013 0.00019
N11 0.00098 0.00123 -0.00013
N12 0.00114 -0.00159 0.00001
Se1 0.00000 -0.00026 0.00010
Se2 0.01179 -0.00005 -0.00013
Se3 0.00939 0.00005 0.00030
Yb1 0.04825 -0.00035 -0.00226
Yb2 0.00049 0.00025 -0.00008
Yb3 0.02667 0.00051 -0.00033
Yb4 0.00066 0.00074 -0.00010
Pb1 -0.00025 0.00012 -0.00021
Pb2 0.00730 -0.00030 0.00039
Pb3 0.00004 0.00000 0.00017

N4 moved by -0.01500 -0.00001 -0.00001; energy -112022.976414
N1 -0.00120 0.00148 0.00021
N2 -0.00100 -0.00116 -0.00028
N3 0.00159 -0.00028 -0.00032
N4 0.11694 0.00041 0.00268
N5 -0.00255 0.00360 -0.00001
N6 -0.00238 -0.00333 0.00007
N7 0.00234 0.00322 -0.00001
N8 0.00251 -0.00356 -0.00003
N9 0.00064 -0.00044 -0.00018
N10 -0.01509 -0.00024 0.00014
N11 0.00098 0.00121 0.00000
N12 0.00113 -0.00158 0.00001
Se1 0.00002 -0.00026 0.00010
Se2 -0.01193 -0.00010 -0.00015
Se3 -0.00937 0.00004 0.00029
Yb1 -0.04831 -0.00036 -0.00231
Yb2 -0.00022 0.00024 -0.00008
Yb3 -0.02647 0.00049 -0.00038
Yb4 -0.00077 0.00074 -0.00010
Pb1 0.00039 0.00018 -0.00021
Pb2 -0.00725 -0.00031 0.00037
Pb3 0.00001 0.00000 0.00017

N4 moved by -0.00001 0.01500 0.00001; energy -112022.976565
N1 -0.00121 0.00149 0.00022
N2 -0.00101 -0.00117 -0.00019
N3 -0.00007 0.00096 -0.00034
N4 0.00002 -0.09694 -0.00021
N5 -0.00255 0.00360 -0.00001
N6 -0.00238 -0.00333 0.00007
N7 0.00234 0.00322 -0.00001
N8 0.00251 -0.00356 -0.00003
N9 0.00010 -0.00030 -0.00016
N10 -0.00005 0.02574 0.00005
N11 0.00098 0.00121 -0.00007
N12 0.00114 -0.00159 0.00001
Se1 0.00001 -0.00017 0.00013
Se2 -0.00008 0.00016 -0.00055
Se3 0.00001 0.01353 0.00032
Yb1 -0.00003 0.02910 0.00009
Yb2 0.00013 0.00033 -0.00004
Yb3 0.00009 0.01824 0.00032
Yb4 -0.00006 0.00103 -0.00002
Pb1 0.00007 0.00006 -0.00049
Pb2 0.00002 0.00847 0.00079
Pb3 0.00003 -0.00005 0.00013

N4 moved by 0.00001 -0.01500 -0.00001; energy -112022.976552
N1 -0.00120 0.00148 0.00022
N2 -0.00101 -0.00117 -0.00021
N3 -0.00006 -0.00153 -0.00037
N4 -0.00003 0.09811 0.00039
N5 -0.00255 0.00360 -0.00001
N6 -0.00238 -0.00333 0.00007
N7 0.00234 0.00322 -0.00001
N8 0.00251 -0.00356 -0.00003
N9 0.00009 -0.00059 -0.00014
N10 -0.00005 -0.02611 -0.00076
N11 0.00098 0.00124 -0.00006
N12 0.00113 -0.00158 0.00001
Se1 0.00001 -0.00035 0.00008
Se2 -0.00005 -0.00031 0.00055
Se3 0.00002 -0.01344 0.00055
Yb1 -0.00002 -0.02989 0.00043
Yb2 0.00013 0.00019 -0.00009
Yb3 0.00010 -0.01765 -0.00060
Yb4 -0.00006 0.00042 -0.00033
Pb1 0.00007 0.00024 0.00029
Pb2 0.00003 -0.00906 -0.00015
Pb3 0.00003 0.00005 0.00019

N4 moved by -0.00002 -0.00132 0.01494; energy -112022.976083
N1 -0.00163 0.00199 0.00027
N2 -0.00059 -0.00083 -0.00012
N3 -0.00007 -0.00054 0.00465
N4 0.00019 0.00871 -0.16098
N5 -0.00254 0.00359 -0.00002
N6 -0.00239 -0.00336 0.00006
N7 0.00236 0.00324 -0.00001
N8 0.00250 -0.00355 -0.00004
N9 0.00009 -0.00049 0.00158
N10 -0.00004 -0.00234 -0.02415
N11 0.00055 0.00089 0.00001
N12 0.00157 -0.00209 0.00012
Se1 0.00000 -0.00018 0.00208
Se2 -0.00009 -0.00013 0.01424
Se3 0.00002 -0.00111 -0.00844
Yb1 -0.00012 -0.00353 0.08079
Yb2 0.00013 0.00023 -0.00152
Yb3 0.00003 -0.00066 0.06162
Yb4 -0.00006 0.00090 0.00231
Pb1 0.00006 0.00025 0.00131
Pb2 0.00000 -0.00089 0.02865
Pb3 0.00003 -0.00008 -0.00243

N4 moved by 0.00002 0.00132 -0.01494; energy -112022.976090
N1 -0.00080 0.00100 0.00017
N2 -0.00144 -0.00151 -0.00028
N3 -0.00006 -0.00006 -0.00500
N4 -0.00020 -0.00806 0.15950
N5 -0.00256 0.00361 0.00000
N6 -0.00236 -0.00331 0.00007
N7 0.00232 0.00320 0.00000
N8 0.00251 -0.00357 -0.00002
N9 0.00010 -0.00040 -0.00186
N10 -0.00006 0.00198 0.02446
N11 0.00140 0.00156 -0.00014
N12 0.00072 -0.00110 -0.00010
Se1 0.00003 -0.00034 -0.00185
Se2 -0.00005 -0.00002 -0.01454
Se3 0.00001 0.00114 0.00863
Yb1 0.00007 0.00280 -0.08217
Yb2 0.00013 0.00030 0.00118
Yb3 0.00016 0.00176 -0.06132
Yb4 -0.00006 0.00058 -0.00253
Pb1 0.00007 0.00004 -0.00182
Pb2 0.00005 0.00033 -0.02507
Pb3 0.00002 0.00008 0.00271

N5 moved by 0.01500 0.00001 0.00001; energy -112022.971636
N1 -0.00121 0.00149 0.00017
N2 0.00035 -0.00105 0.00001
N3 -0.00006 -0.00029 -0.00027
N4 0.00000 0.00036 0.00006
N5 -0.75323 1.09135 0.00405
N6 -0.00101 -0.00304 0.00003
N7 0.00199 0.00292 0.00059
N8 0.75118 -1.09136 -0.00420
N9 0.00010 -0.00044 -0.00015
N10 -0.00005 -0.00021 0.00011
N11 0.00062 0.00115 -0.00069
N12 0.00115 -0.00159 -0.00002
Se1 0.00001 -0.00026 0.00011
Se2 -0.00007 -0.00008 -0.00010
Se3 0.00001 0.00004 0.00024
Yb1 -0.00003 -0.00036 0.00006
Yb2 0.00013 0.00026 -0.00012
Yb3 0.00010 0.00053 -0.00004
Yb4 -0.00006 0.00073 -0.00011
Pb1 0.00007 0.00015 -0.00020
Pb2 0.00003 -0.00030 0.00034
Pb3 0.00003 0.00000 0.00014

N5 moved by -0.01500 -0.00001 -0.00001; energy -112022.971762
N1 -0.00120 0.00149 0.00026
N2 -0.00238 -0.00131 -0.00037
N3 -0.00006 -0.00029 -0.00029
N4 0.00000 0.00036 0.00005
N5 0.73805 -1.01948 -0.00380
N6 -0.00374 -0.00364 0.00006
N7 0.00270 0.00354 -0.00061
N8 -0.73609 1.01953 0.00387
N9 0.00010 -0.00044 -0.00017
N10 -0.00005 -0.00021 0.00007
N11 0.00135 0.00133 0.00057
N12 0.00113 -0.00159 0.00004
Se1 0.00001 -0.00026 0.00011
Se2 -0.00006 -0.00007 -0.00013
Se3 0.00001 0.00004 0.00022
Yb1 -0.00003 -0.00036 0.00005
Yb2 0.00013 0.00026 -0.00011
Yb3 0.00010 0.00053 -0.00003
Yb4 -0.00006 0.00073 -0.00010
Pb1 0.00007 0.00015 -0.00023
Pb2 0.00003 -0.00030 0.00036
Pb3 0.00003 0.00000 0.00017

N5 moved by -0.00001 0.01500 0.00001; energy -112022.966315
N1 -0.00120 0.00149 0.00028
N2 -0.00157 -0.00128 0.00084
N3 -0.00006 -0.00029 -0.00029
N4 0.00000 0.00036 0.00005
N5 1.00004 -1.44902 -0.00563
N6 -0.00269 -0.00360 -0.00091
N7 0.00267 0.00446 -0.00007
N8 -1.00012 1.44698 0.00544
N9 0.00010 -0.00044 -0.00017
N10 -0.00005 -0.00021 0.00008
N11 0.00156 0.00239 0.00004
N12 0.00114 -0.00159 0.00005
Se1 0.00001 -0.00026 0.00012
Se2 -0.00007 -0.00008 -0.00014
Se3 0.00001 0.00004 0.00023
Yb1 -0.00003 -0.00036 0.00005
Yb2 0.00013 0.00026 -0.00011
Yb3 0.00010 0.00053 -0.00003
Yb4 -0.00006 0.00073 -0.00010
Pb1 0.00007 0.00015 -0.00026
Pb2 0.00003 -0.00030 0.00035
Pb3 0.00003 0.00000 0.00017

N5 moved by 0.00001 -0.01500 -0.00001; energy -112022.965674
N1 -0.00121 0.00148 0.00016
N2 -0.00048 -0.00106 -0.00122
N3 -0.00006 -0.00029 -0.00027
N4 0.00000 0.00036 0.00006
N5 -1.11542 1.56284 0.00617
N6 -0.00209 -0.00308 0.00101
N7 0.00204 0.00200 0.00006
N8 1.11542 -1.56082 -0.00606
N9 0.00010 -0.00044 -0.00015
N10 -0.00005 -0.00021 0.00010
N11 0.00043 0.00007 -0.00018
N12 0.00114 -0.00158 -0.00003
Se1 0.00001 -0.00026 0.00011
Se2 -0.00007 -0.00007 -0.00008
Se3 0.00001 0.00004 0.00024
Yb1 -0.00003 -0.00036 0.00006
Yb2 0.00013 0.00026 -0.00012
Yb3 0.00010 0.00053 -0.00004
Yb4 -0.00006 0.00073 -0.00011
Pb1 0.00007 0.00014 -0.00017
Pb2 0.00003 -0.00030 0.00034
Pb3 0.00003 0.00000 0.00013

N5 moved by -0.00002 -0.00132 0.01494; energy -112022.977191
N1 -0.00115 0.00143 0.00015
N2 -0.00082 -0.00012 0.00122
N3 -0.00006 -0.00029 -0.00028
N4 0.00000 0.00036 0.00005
N5 -0.08186 0.11616 -0.00172
N6 -0.00232 -0.00427 0.00167
N7 0.00287 0.00317 0.00033
N8 0.08167 -0.11606 -0.00195
N9 0.00010 -0.00044 -0.00017
N10 -0.00005 -0.00021 0.00010
N11 0.00033 0.00111 0.00041
N12 0.00110 -0.00155 -0.00003
Se1 0.00001 -0.00026 0.00010
Se2 -0.00007 -0.00007 -0.00015
Se3 0.00001 0.00004 0.00023
Yb1 -0.00003 -0.00036 0.00006
Yb2 0.00013 0.00026 -0.00011
Yb3 0.00010 0.00053 -0.00003
Yb4 -0.00006 0.00073 -0.00010
Pb1 0.00007 0.00014 -0.00028
Pb2 0.00003 -0.00030 0.00035
Pb3 0.00003 0.00000 0.00015

N5 moved by 0.00002 0.00132 -0.01494; energy -112022.977170
N1 -0.00126 0.00154 0.00028
N2 -0.00122 -0.00218 -0.00157
N3 -0.00006 -0.00029 -0.00028
N4 0.00000 0.00036 0.00006
N5 0.09358 -0.13333 0.00576
N6 -0.00244 -0.00236 -0.00160
N7 0.00179 0.00328 -0.00037
N8 -0.09344 0.13320 -0.00218
N9 0.00010 -0.00044 -0.00016
N10 -0.00005 -0.00021 0.00008
N11 0.00162 0.00134 -0.00051
N12 0.00118 -0.00163 0.00005
Se1 0.00001 -0.00026 0.00012
Se2 -0.00007 -0.00008 -0.00007
Se3 0.00001 0.00004 0.00023
Yb1 -0.00003 -0.00036 0.00005
Yb2 0.00013 0.00026 -0.00011
Yb3 0.00010 0.00053 -0.00003
Yb4 -0.00006 0.00073 -0.00010
Pb1 0.00007 0.00016 -0.00016
Pb2 0.00003 -0.00030 0.00034
Pb3 0.00003 0.00000 0.00016

N6 moved by 0.01500 0.00001 0.00001; energy -112022.971613
N1 0.00019 0.00140 0.00001
N2 -0.00102 -0.00117 -0.00016
N3 -0.00006 -0.00029 -0.00029
N4 0.00000 0.00036 0.00004
N5 -0.00119 0.00331 0.00004
N6 -0.75547 -1.09289 0.01723
N7 0.75341 1.09279 -0.01704
N8 0.00219 -0.00328 -0.00065
N9 0.00010 -0.00044 -0.00018
N10 -0.00005 -0.00021 0.00007
N11 0.00099 0.00122 -0.00004
N12 0.00073 -0.00151 0.00062
Se1 0.00001 -0.00026 0.00009
Se2 -0.00007 -0.00007 -0.00012
Se3 0.00001 0.00004 0.00022
Yb1 -0.00003 -0.00036 0.00007
Yb2 0.00013 0.00026 -0.00011
Yb3 0.00010 0.00053 -0.00002
Yb4 -0.00006 0.00073 -0.00009
Pb1 0.00007 0.00015 -0.00019
Pb2 0.00003 -0.00030 0.00036
Pb3 0.00003 0.00001 0.00014

N6 moved by -0.01500 -0.00001 -0.00001; energy -112022.971737
N1 -0.00261 0.00159 0.00038
N2 -0.00101 -0.00117 -0.00025
N3 -0.00006 -0.00029 -0.00027
N4 0.00000 0.00036 0.00007
N5 -0.00391 0.00391 -0.00003
N6 0.74039 1.02122 -0.01605
N7 -0.73841 -1.02133 0.01599
N8 0.00283 -0.00387 0.00060
N9 0.00010 -0.00044 -0.00014
N10 -0.00005 -0.00021 0.00011
N11 0.00096 0.00123 -0.00010
N12 0.00156 -0.00170 -0.00061
Se1 0.00002 -0.00026 0.00013
Se2 -0.00007 -0.00007 -0.00011
Se3 0.00001 0.00004 0.00024
Yb1 -0.00003 -0.00036 0.00004
Yb2 0.00013 0.00026 -0.00011
Yb3 0.00010 0.00053 -0.00005
Yb4 -0.00006 0.00073 -0.00011
Pb1 0.00007 0.00015 -0.00024
Pb2 0.00003 -0.00030 0.00033
Pb3 0.00003 -0.00001 0.00016

N6 moved by -0.00001 0.01500 0.00001; energy -112022.965707
N1 -0.00067 0.00144 0.00120
N2 -0.00102 -0.00116 -0.00014
N3 -0.00006 -0.00029 -0.00030
N4 0.00000 0.00036 0.00003
N5 -0.00227 0.00335 -0.00098
N6 -1.11481 -1.55963 0.02467
N7 1.11483 1.55749 -0.02474
N8 0.00223 -0.00234 -0.00008
N9 0.00010 -0.00044 -0.00018
N10 -0.00005 -0.00021 0.00007
N11 0.00098 0.00122 -0.00002
N12 0.00054 -0.00047 0.00016
Se1 0.00001 -0.00026 0.00007
Se2 -0.00007 -0.00007 -0.00012
Se3 0.00001 0.00004 0.00022
Yb1 -0.00003 -0.00036 0.00007
Yb2 0.00013 0.00026 -0.00011
Yb3 0.00010 0.00053 -0.00001
Yb4 -0.00006 0.00073 -0.00009
Pb1 0.00007 0.00015 -0.00018
Pb2 0.00003 -0.00030 0.00037
Pb3 0.00003 0.00001 0.00012

N6 moved by 0.00001 -0.01500 -0.00001; energy -112022.966337
N1 -0.00177 0.00155 -0.00079
N2 -0.00101 -0.00117 -0.00026
N3 -0.00006 -0.00029 -0.00026
N4 0.00000 0.00036 0.00008
N5 -0.00286 0.00387 0.00098
N6 0.99993 1.44681 -0.02205
N7 -1.00004 -1.44482 0.02225
N8 0.00281 -0.00481 0.00002
N9 0.00010 -0.00044 -0.00014
N10 -0.00005 -0.00021 0.00012
N11 0.00098 0.00123 -0.00011
N12 0.00178 -0.00273 -0.00013
Se1 0.00001 -0.00026 0.00015
Se2 -0.00007 -0.00007 -0.00011
Se3 0.00001 0.00004 0.00025
Yb1 -0.00003 -0.00036 0.00003
Yb2 0.00013 0.00026 -0.00012
Yb3 0.00010 0.00053 -0.00005
Yb4 -0.00006 0.00073 -0.00012
Pb1 0.00007 0.00015 -0.00025
Pb2 0.00003 -0.00030 0.00033
Pb3 0.00003 -0.00001 0.00019

N6 moved by -0.00002 -0.00132 0.01494; energy -112022.977122
N1 -0.00137 0.00254 0.00159
N2 -0.00106 -0.00122 -0.00027
N3 -0.00006 -0.00029 -0.00029
N4 0.00000 0.00036 0.00005
N5 -0.00260 0.00265 0.00166
N6 0.11594 0.16494 -0.00940
N7 -0.11579 -0.16490 0.00582
N8 0.00194 -0.00364 0.00037
N9 0.00010 -0.00044 -0.00015
N10 -0.00005 -0.00021 0.00009
N11 0.00101 0.00126 -0.00012
N12 0.00175 -0.00173 0.00041
Se1 0.00001 -0.00025 0.00007
Se2 -0.00007 -0.00007 -0.00012
Se3 0.00001 0.00004 0.00023
Yb1 -0.00003 -0.00036 0.00005
Yb2 0.00013 0.00027 -0.00011
Yb3 0.00010 0.00053 -0.00003
Yb4 -0.00006 0.00073 -0.00010
Pb1 0.00007 0.00015 -0.00022
Pb2 0.00003 -0.00030 0.00035
Pb3 0.00003 -0.00002 0.00010

N6 moved by 0.00002 0.00132 -0.01494; energy -112022.977150
N1 -0.00105 0.00040 -0.00122
N2 -0.00096 -0.00111 -0.00014
N3 -0.00006 -0.00029 -0.00027
N4 0.00000 0.00036 0.00006
N5 -0.00251 0.00452 -0.00161
N6 -0.10435 -0.14788 0.00392
N7 0.10417 0.14772 -0.00025
N8 0.00306 -0.00350 -0.00039
N9 0.00010 -0.00044 -0.00017
N10 -0.00005 -0.00021 0.00009
N11 0.00094 0.00119 -0.00002
N12 0.00052 -0.00146 -0.00043
Se1 0.00001 -0.00026 0.00015
Se2 -0.00007 -0.00007 -0.00011
Se3 0.00001 0.00004 0.00023
Yb1 -0.00003 -0.00036 0.00005
Yb2 0.00013 0.00026 -0.00011
Yb3 0.00010 0.00053 -0.00004
Yb4 -0.00006 0.00073 -0.00010
Pb1 0.00007 0.00015 -0.00021
Pb2 0.00003 -0.00030 0.00035
Pb3 0.00003 0.00001 0.00021

N7 moved by 0.01500 0.00001 0.00001; energy -112022.971736
N1 -0.00155 0.00155 -0.00043
N2 -0.00100 -0.00117 -0.00023
N3 -0.00006 -0.00029 -0.00027
N4 0.00000 0.00036 0.00007
N5 -0.00291 0.00393 0.00056
N6 0.73837 1.02128 -0.01589
N7 -0.74041 -1.02134 0.01582
N8 0.00384 -0.00388 0.00001
N9 0.00009 -0.00044 -0.00014
N10 -0.00005 -0.00021 0.00011
N11 0.00097 0.00122 -0.00011
N12 0.00249 -0.00172 0.00020
Se1 0.00001 -0.00025 0.00013
Se2 -0.00007 -0.00007 -0.00011
Se3 0.00001 0.00004 0.00024
Yb1 -0.00003 -0.00036 0.00004
Yb2 0.00013 0.00027 -0.00011
Yb3 0.00010 0.00053 -0.00005
Yb4 -0.00006 0.00073 -0.00011
Pb1 0.00007 0.00015 -0.00024
Pb2 0.00003 -0.00030 0.00033
Pb3 0.00002 -0.00001 0.00016

N7 moved by -0.01500 -0.00001 -0.00001; energy -112022.971614
N1 -0.00088 0.00146 0.00085
N2 -0.00103 -0.00116 -0.00017
N3 -0.00006 -0.00029 -0.00029
N4 0.00000 0.00036 0.00004
N5 -0.00220 0.00330 -0.00057
N6 -0.75344 -1.09296 0.01706
N7 0.75539 1.09277 -0.01687
N8 0.00117 -0.00327 -0.00004
N9 0.00010 -0.00045 -0.00018
N10 -0.00005 -0.00021 0.00007
N11 0.00098 0.00122 -0.00002
N12 -0.00020 -0.00149 -0.00023
Se1 0.00002 -0.00026 0.00009
Se2 -0.00007 -0.00007 -0.00012
Se3 0.00001 0.00004 0.00022
Yb1 -0.00003 -0.00036 0.00007
Yb2 0.00013 0.00026 -0.00011
Yb3 0.00010 0.00053 -0.00002
Yb4 -0.00006 0.00073 -0.00009
Pb1 0.00007 0.00015 -0.00019
Pb2 0.00003 -0.00030 0.00036
Pb3 0.00003 0.00000 0.00015

N7 moved by -0.00001 0.01500 0.00001; energy -112022.966336
N1 -0.00180 0.00266 0.00013
N2 -0.00101 -0.00117 -0.00025
N3 -0.00006 -0.00029 -0.00027
N4 0.00000 0.00036 0.00008
N5 -0.00287 0.00485 0.00004
N6 0.99994 1.44471 -0.02214
N7 -0.99997 -1.44683 0.02231
N8 0.00282 -0.00385 0.00098
N9 0.00010 -0.00044 -0.00015
N10 -0.00005 -0.00021 0.00011
N11 0.00097 0.00123 -0.00012
N12 0.00173 -0.00171 -0.00104
Se1 0.00001 -0.00026 0.00015
Se2 -0.00007 -0.00007 -0.00011
Se3 0.00001 0.00004 0.00024
Yb1 -0.00003 -0.00036 0.00004
Yb2 0.00013 0.00026 -0.00011
Yb3 0.00010 0.00053 -0.00005
Yb4 -0.00006 0.00073 -0.00011
Pb1 0.00007 0.00015 -0.00025
Pb2 0.00003 -0.00030 0.00033
Pb3 0.00002 0.00000 0.00019

N7 moved by 0.00001 -0.01500 -0.00001; energy -112022.965709
N1 -0.00065 0.00033 0.00031
N2 -0.00101 -0.00116 -0.00016
N3 -0.00006 -0.00029 -0.00030
N4 0.00000 0.00036 0.00004
N5 -0.00226 0.00238 -0.00007
N6 -1.11481 -1.55761 0.02475
N7 1.11476 1.55951 -0.02480
N8 0.00222 -0.00330 -0.00101
N9 0.00010 -0.00044 -0.00018
N10 -0.00005 -0.00021 0.00007
N11 0.00098 0.00122 -0.00001
N12 0.00058 -0.00149 0.00103
Se1 0.00001 -0.00026 0.00008
Se2 -0.00007 -0.00007 -0.00011
Se3 0.00001 0.00004 0.00022
Yb1 -0.00003 -0.00036 0.00007
Yb2 0.00013 0.00026 -0.00011
Yb3 0.00010 0.00053 -0.00002
Yb4 -0.00006 0.00073 -0.00009
Pb1 0.00007 0.00015 -0.00019
Pb2 0.00003 -0.00030 0.00036
Pb3 0.00003 0.00000 0.00012

N7 moved by -0.00002 -0.00132 0.01494; energy -112022.977151
N1 -0.00178 0.00140 0.00071
N2 -0.00105 -0.00120 -0.00024
N3 -0.00006 -0.00029 -0.00029
N4 0.00000 0.00036 0.00005
N5 -0.00192 0.00343 0.00034
N6 -0.10424 -0.14788 0.00030
N7 0.10402 0.14795 -0.00388
N8 0.00249 -0.00253 0.00146
N9 0.00010 -0.00044 -0.00015
N10 -0.00005 -0.00021 0.00009
N11 0.00103 0.00128 -0.00012
N12 0.00127 -0.00258 0.00152
Se1 0.00001 -0.00026 0.00006
Se2 -0.00007 -0.00007 -0.00012
Se3 0.00001 0.00004 0.00023
Yb1 -0.00003 -0.00036 0.00006
Yb2 0.00013 0.00026 -0.00011
Yb3 0.00010 0.00053 -0.00003
Yb4 -0.00006 0.00073 -0.00010
Pb1 0.00007 0.00015 -0.00022
Pb2 0.00003 -0.00030 0.00035
Pb3 0.00003 0.00000 0.00009

N7 moved by 0.00002 0.00132 -0.01494; energy -112022.977121
N1 -0.00062 0.00159 -0.00032
N2 -0.00097 -0.00113 -0.00017
N3 -0.00006 -0.00029 -0.00027
N4 0.00000 0.00036 0.00006
N5 -0.00317 0.00378 -0.00034
N6 0.11579 0.16484 -0.00576
N7 -0.11569 -0.16524 0.00948
N8 0.00254 -0.00457 -0.00146
N9 0.00010 -0.00045 -0.00017
N10 -0.00005 -0.00021 0.00010
N11 0.00093 0.00117 -0.00002
N12 0.00101 -0.00056 -0.00157
Se1 0.00001 -0.00026 0.00016
Se2 -0.00007 -0.00007 -0.00011
Se3 0.00001 0.00004 0.00024
Yb1 -0.00003 -0.00036 0.00005
Yb2 0.00013 0.00026 -0.00011
Yb3 0.00010 0.00053 -0.00004
Yb4 -0.00006 0.00073 -0.00010
Pb1 0.00007 0.00015 -0.00022
Pb2 0.00003 -0.00030 0.00034
Pb3 0.00003 -0.00001 0.00022

N8 moved by 0.01500 0.00001 0.00001; energy -112022.971762
N1 -0.00120 0.00149 0.00025
N2 -0.00141 -0.00128 0.00043
N3 -0.00006 -0.00029 -0.00029
N4 0.00000 0.00036 0.00005
N5 0.73604 -1.01950 -0.00397
N6 -0.00270 -0.00364 -0.00053
N7 0.00367 0.00353 -0.00002
N8 -0.73808 1.01950 0.00403
N9 0.00010 -0.00044 -0.00017
N10 -0.00005 -0.00021 0.00007
N11 0.00236 0.00136 -0.00023
N12 0.00113 -0.00159 0.00005
Se1 0.00001 -0.00026 0.00011
Se2 -0.00007 -0.00007 -0.00013
Se3 0.00001 0.00004 0.00022
Yb1 -0.00003 -0.00036 0.00005
Yb2 0.00013 0.00026 -0.00011
Yb3 0.00010 0.00053 -0.00003
Yb4 -0.00006 0.00073 -0.00010
Pb1 0.00007 0.00014 -0.00023
Pb2 0.00003 -0.00030 0.00036
Pb3 0.00003 0.00000 0.00017

N8 moved by -0.01500 -0.00001 -0.00001; energy -112022.971636
N1 -0.00122 0.00148 0.00018
N2 -0.00063 -0.00108 -0.00083
N3 -0.00006 -0.00029 -0.00027
N4 0.00000 0.00036 0.00006
N5 -0.75122 1.09140 0.00423
N6 -0.00205 -0.00306 0.00065
N7 0.00100 0.00293 -0.00002
N8 0.75319 -1.09132 -0.00437
N9 0.00010 -0.00044 -0.00015
N10 -0.00005 -0.00021 0.00011
N11 -0.00040 0.00111 0.00014
N12 0.00115 -0.00159 -0.00004
Se1 0.00001 -0.00026 0.00011
Se2 -0.00006 -0.00007 -0.00010
Se3 0.00001 0.00004 0.00024
Yb1 -0.00003 -0.00036 0.00006
Yb2 0.00013 0.00026 -0.00012
Yb3 0.00010 0.00053 -0.00004
Yb4 -0.00006 0.00073 -0.00011
Pb1 0.00007 0.00015 -0.00020
Pb2 0.00003 -0.00030 0.00034
Pb3 0.00003 0.00000 0.00014

N8 moved by -0.00001 0.01500 0.00001; energy -112022.965674
N1 -0.00120 0.00148 0.00017
N2 -0.00045 -0.00003 -0.00032
N3 -0.00006 -0.00029 -0.00027
N4 0.00000 0.00036 0.00007
N5 -1.11545 1.56085 0.00611
N6 -0.00210 -0.00211 0.00011
N7 0.00204 0.00295 0.00098
N8 1.11538 -1.56285 -0.00604
N9 0.00010 -0.00044 -0.00015
N10 -0.00005 -0.00021 0.00010
N11 0.00045 0.00113 -0.00106
N12 0.00114 -0.00158 -0.00005
Se1 0.00001 -0.00026 0.00011
Se2 -0.00007 -0.00008 -0.00008
Se3 0.00001 0.00004 0.00024
Yb1 -0.00003 -0.00036 0.00006
Yb2 0.00013 0.00026 -0.00012
Yb3 0.00010 0.00053 -0.00004
Yb4 -0.00006 0.00073 -0.00011
Pb1 0.00007 0.00015 -0.00017
Pb2 0.00003 -0.00030 0.00034
Pb3 0.00003 0.00000 0.00013

N8 moved by 0.00001 -0.01500 -0.00001; energy -112022.966315
N1 -0.00121 0.00149 0.00026
N2 -0.00161 -0.00233 -0.00009
N3 -0.00006 -0.00029 -0.00029
N4 0.00000 0.00036 0.00005
N5 1.00007 -1.44695 -0.00557
N6 -0.00269 -0.00459 0.00003
N7 0.00266 0.00350 -0.00102
N8 -1.00008 1.44900 0.00541
N9 0.00010 -0.00044 -0.00017
N10 -0.00005 -0.00021 0.00008
N11 0.00153 0.00133 0.00095
N12 0.00114 -0.00160 0.00007
Se1 0.00001 -0.00026 0.00012
Se2 -0.00006 -0.00007 -0.00014
Se3 0.00001 0.00004 0.00023
Yb1 -0.00003 -0.00036 0.00005
Yb2 0.00013 0.00026 -0.00011
Yb3 0.00010 0.00053 -0.00002
Yb4 -0.00006 0.00073 -0.00010
Pb1 0.00007 0.00014 -0.00026
Pb2 0.00003 -0.00030 0.00036
Pb3 0.00003 0.00000 0.00017

N8 moved by -0.00002 -0.00132 0.01494; energy -112022.977169
N1 -0.00117 0.00145 0.00017
N2 -0.00049 -0.00125 0.00028
N3 -0.00006 -0.00029 -0.00029
N4 0.00000 0.00036 0.00005
N5 0.09346 -0.13325 0.00213
N6 -0.00302 -0.00350 0.00042
N7 0.00240 0.00422 0.00143
N8 -0.09336 0.13354 -0.00583
N9 0.00010 -0.00044 -0.00017
N10 -0.00005 -0.00021 0.00010
N11 0.00090 0.00019 0.00153
N12 0.00109 -0.00154 -0.00004
Se1 0.00001 -0.00026 0.00011
Se2 -0.00007 -0.00008 -0.00016
Se3 0.00001 0.00004 0.00023
Yb1 -0.00003 -0.00036 0.00006
Yb2 0.00013 0.00026 -0.00011
Yb3 0.00010 0.00053 -0.00003
Yb4 -0.00006 0.00073 -0.00010
Pb1 0.00007 0.00016 -0.00028
Pb2 0.00003 -0.00030 0.00035
Pb3 0.00003 0.00000 0.00015

N8 moved by 0.00002 0.00132 -0.01494; energy -112022.977192
N1 -0.00124 0.00152 0.00026
N2 -0.00153 -0.00110 -0.00064
N3 -0.00006 -0.00029 -0.00028
N4 0.00000 0.00036 0.00007
N5 -0.08178 0.11618 0.00192
N6 -0.00172 -0.00317 -0.00032
N7 0.00230 0.00219 -0.00149
N8 0.08154 -0.11630 0.00168
N9 0.00010 -0.00044 -0.00016
N10 -0.00005 -0.00021 0.00009
N11 0.00106 0.00222 -0.00159
N12 0.00119 -0.00164 0.00006
Se1 0.00001 -0.00026 0.00012
Se2 -0.00007 -0.00007 -0.00007
Se3 0.00001 0.00004 0.00023
Yb1 -0.00003 -0.00036 0.00005
Yb2 0.00013 0.00026 -0.00011
Yb3 0.00010 0.00053 -0.00004
Yb4 -0.00006 0.00073 -0.00011
Pb1 0.00007 0.00014 -0.00016
Pb2 0.00003 -0.00030 0.00034
Pb3 0.00003 0.00000 0.00016

N9 moved by 0.01500 0.00001 0.00001; energy -112022.976208
N1 -0.00119 0.00147 0.00015
N2 -0.00102 -0.00117 -0.00020
N3 0.02227 -0.00021 -0.00013
N4 -0.00056 0.00036 0.00008
N5 -0.00255 0.00360 -0.00001
N6 -0.00238 -0.00334 0.00007
N7 0.00234 0.00322 -0.00001
N8 0.00251 -0.00357 -0.00003
N9 -0.14429 -0.00050 0.00262
N10 -0.00059 -0.00021 0.00006
N11 0.00098 0.00123 -0.00006
N12 0.00114 -0.00158 0.00008
Se1 0.00872 -0.00023 0.00015
Se2 -0.00011 -0.00008 -0.00013
Se3 -0.00445 0.00002 0.00012
Yb1 0.00009 -0.00035 0.00008
Yb2 0.02440 0.00027 -0.00044
Yb3 0.00105 0.00051 -0.00001
Yb4 0.08636 0.00069 -0.00265
Pb1 0.00009 0.00015 -0.00020
Pb2 -0.00047 -0.00029 0.00031
Pb3 0.00764 0.00000 0.00015

N9 moved by -0.01500 -0.00001 -0.00001; energy -112022.976205
N1 -0.00122 0.00150 0.00028
N2 -0.00102 -0.00117 -0.00020
N3 -0.02240 -0.00021 -0.00018
N4 0.00055 0.00036 0.00008
N5 -0.00255 0.00360 -0.00001
N6 -0.00238 -0.00333 0.00007
N7 0.00234 0.00322 -0.00001
N8 0.00251 -0.00357 -0.00003
N9 0.14446 -0.00032 0.00287
N10 0.00048 -0.00021 0.00006
N11 0.00098 0.00123 -0.00007
N12 0.00114 -0.00159 -0.00006
Se1 -0.00870 -0.00028 0.00015
Se2 -0.00002 -0.00008 -0.00013
Se3 0.00447 0.00003 0.00013
Yb1 -0.00015 -0.00035 0.00008
Yb2 -0.02413 0.00020 -0.00048
Yb3 -0.00085 0.00051 -0.00001
Yb4 -0.08646 0.00064 -0.00280
Pb1 0.00005 0.00015 -0.00020
Pb2 0.00052 -0.00029 0.00031
Pb3 -0.00759 -0.00003 0.00015

N9 moved by -0.00001 0.01500 0.00001; energy -112022.976361
N1 -0.00123 0.00152 0.00022
N2 -0.00101 -0.00117 -0.00020
N3 -0.00015 0.03219 -0.00190
N4 0.00000 0.00051 0.00000
N5 -0.00255 0.00360 -0.00001
N6 -0.00238 -0.00333 0.00007
N7 0.00234 0.00322 0.00000
N8 0.00251 -0.00356 -0.00003
N9 0.00013 -0.12343 -0.00045
N10 -0.00005 -0.00023 0.00007
N11 0.00098 0.00123 -0.00007
N12 0.00115 -0.00159 0.00003
Se1 -0.00001 0.01425 -0.00170
Se2 -0.00007 -0.00007 -0.00012
Se3 0.00001 0.00075 0.00020
Yb1 -0.00003 -0.00042 0.00007
Yb2 0.00021 0.03407 -0.00070
Yb3 0.00010 0.00064 -0.00004
Yb4 -0.00008 0.03047 0.00245
Pb1 0.00007 0.00014 -0.00020
Pb2 0.00002 -0.00017 0.00045
Pb3 0.00005 0.01138 0.00187

N9 moved by 0.00001 -0.01500 -0.00001; energy -112022.976377
N1 -0.00117 0.00145 0.00022
N2 -0.00101 -0.00117 -0.00020
N3 0.00002 -0.03280 0.00063
N4 0.00000 0.00022 0.00006
N5 -0.00255 0.00360 -0.00001
N6 -0.00238 -0.00333 0.00007
N7 0.00234 0.00322 -0.00001
N8 0.00251 -0.00356 -0.00003
N9 0.00007 0.12207 -0.00038
N10 -0.00005 -0.00019 0.00012
N11 0.00098 0.00122 -0.00007
N12 0.00112 -0.00159 -0.00001
Se1 0.00003 -0.01477 0.00223
Se2 -0.00007 -0.00008 -0.00012
Se3 0.00001 -0.00068 0.00039
Yb1 -0.00003 -0.00031 0.00005
Yb2 0.00005 -0.03306 0.00080
Yb3 0.00010 0.00042 -0.00004
Yb4 -0.00004 -0.02897 -0.00209
Pb1 0.00007 0.00015 -0.00022
Pb2 0.00003 -0.00043 0.00036
Pb3 0.00000 -0.01140 -0.00175

N9 moved by -0.00002 -0.00132 0.01494; energy -112022.976033
N1 -0.00064 0.00147 0.00015
N2 -0.00068 -0.00078 -0.00013
N3 -0.00003 -0.00356 -0.02299
N4 0.00000 0.00035 0.00182
N5 -0.00254 0.00359 -0.00001
N6 -0.00240 -0.00335 0.00007
N7 0.00236 0.00323 0.00000
N8 0.00250 -0.00355 -0.00003
N9 0.00029 0.01053 -0.16766
N10 -0.00005 -0.00023 0.00333
N11 0.00064 0.00083 -0.00002
N12 0.00051 -0.00160 0.00020
Se1 0.00004 -0.00579 -0.00876
Se2 -0.00007 -0.00007 0.00137
Se3 0.00001 0.00002 0.00299
Yb1 -0.00002 -0.00032 -0.00213
Yb2 0.00004 -0.00114 0.06320
Yb3 0.00010 0.00049 -0.00291
Yb4 -0.00016 -0.00162 0.08817
Pb1 0.00007 0.00015 -0.00276
Pb2 0.00003 -0.00028 -0.00146
Pb3 0.00003 0.00161 0.04755

N9 moved by 0.00002 0.00132 -0.01494; energy -112022.976050
N1 -0.00177 0.00152 0.00029
N2 -0.00135 -0.00156 -0.00027
N3 -0.00010 0.00311 0.02265
N4 0.00000 0.00039 -0.00164
N5 -0.00256 0.00361 -0.00001
N6 -0.00236 -0.00332 0.00006
N7 0.00232 0.00321 -0.00001
N8 0.00252 -0.00357 -0.00003
N9 -0.00010 -0.01117 0.16454
N10 -0.00005 -0.00020 -0.00314
N11 0.00131 0.00161 -0.00011
N12 0.00176 -0.00159 -0.00017
Se1 -0.00001 0.00519 0.00867
Se2 -0.00006 -0.00008 -0.00159
Se3 0.00001 0.00007 -0.00250
Yb1 -0.00003 -0.00040 0.00224
Yb2 0.00022 0.00142 -0.06322
Yb3 0.00010 0.00054 0.00284
Yb4 0.00006 0.00299 -0.08982
Pb1 0.00007 0.00014 0.00230
Pb2 0.00002 -0.00031 0.00210
Pb3 0.00002 -0.00160 -0.04319

N10 moved by 0.01500 0.00001 0.00001; energy -112022.976373
N1 -0.00121 0.00149 0.00022
N2 -0.00100 -0.00116 -0.00012
N3 -0.00043 -0.00029 -0.00028
N4 0.01492 0.00042 -0.00003
N5 -0.00255 0.00360 -0.00001
N6 -0.00238 -0.00333 0.00007
N7 0.00234 0.00322 -0.00001
N8 0.00251 -0.00356 -0.00003
N9 -0.00044 -0.00044 -0.00014
N10 -0.12222 -0.00024 -0.00274
N11 0.00099 0.00123 -0.00015
N12 0.00114 -0.00159 0.00001
Se1 -0.00001 -0.00026 0.00011
Se2 0.01061 -0.00010 -0.00018
Se3 0.01031 0.00005 0.00028
Yb1 0.02500 -0.00039 0.00044
Yb2 0.00024 0.00025 -0.00010
Yb3 0.05350 0.00055 0.00248
Yb4 0.00094 0.00074 -0.00012
Pb1 0.00776 0.00013 -0.00017
Pb2 -0.00007 -0.00029 0.00034
Pb3 0.00005 0.00000 0.00013

N10 moved by -0.01500 -0.00001 -0.00001; energy -112022.976374
N1 -0.00121 0.00149 0.00022
N2 -0.00102 -0.00117 -0.00028
N3 0.00030 -0.00029 -0.00028
N4 -0.01493 0.00037 -0.00006
N5 -0.00255 0.00360 -0.00001
N6 -0.00238 -0.00333 0.00007
N7 0.00234 0.00322 -0.00001
N8 0.00251 -0.00356 -0.00003
N9 0.00063 -0.00044 -0.00013
N10 0.12208 -0.00019 -0.00253
N11 0.00096 0.00121 0.00001
N12 0.00114 -0.00159 0.00001
Se1 0.00003 -0.00026 0.00012
Se2 -0.01074 -0.00005 -0.00019
Se3 -0.01028 0.00004 0.00026
Yb1 -0.02506 -0.00036 0.00039
Yb2 0.00003 0.00025 -0.00011
Yb3 -0.05330 0.00046 0.00240
Yb4 -0.00105 0.00074 -0.00013
Pb1 -0.00763 0.00016 -0.00018
Pb2 0.00012 -0.00029 0.00034
Pb3 0.00000 0.00000 0.00013

N10 moved by -0.00001 0.01500 0.00001; energy -112022.976439
N1 -0.00120 0.00149 0.00022
N2 -0.00100 -0.00115 -0.00022
N3 -0.00006 -0.00030 -0.00031
N4 0.00004 0.02631 0.00053
N5 -0.00255 0.00360 -0.00001
N6 -0.00238 -0.00333 0.00007
N7 0.00234 0.00322 -0.00001
N8 0.00251 -0.00356 -0.00003
N9 0.00010 -0.00046 -0.00017
N10 0.00004 -0.11322 0.00002
N11 0.00099 0.00124 -0.00007
N12 0.00114 -0.00159 0.00001
Se1 0.00001 -0.00026 0.00010
Se2 -0.00006 0.02116 0.00004
Se3 0.00001 0.00078 0.00054
Yb1 -0.00012 0.02640 -0.00037
Yb2 0.00013 0.00027 -0.00010
Yb3 0.00009 0.02871 -0.00013
Yb4 -0.00006 0.00076 -0.00011
Pb1 0.00002 0.01028 -0.00071
Pb2 0.00002 -0.00032 0.00054
Pb3 0.00003 0.00000 0.00016

N10 moved by 0.00001 -0.01500 -0.00001; energy -112022.976444
N1 -0.00121 0.00149 0.00022
N2 -0.00102 -0.00118 -0.00019
N3 -0.00007 -0.00028 -0.00022
N4 -0.00004 -0.02554 0.00034
N5 -0.00255 0.00360 -0.00001
N6 -0.00238 -0.00333 0.00007
N7 0.00234 0.00322 -0.00001
N8 0.00251 -0.00356 -0.00003
N9 0.00010 -0.00043 -0.00014
N10 -0.00013 0.11304 0.00012
N11 0.00096 0.00120 -0.00007
N12 0.00114 -0.00160 0.00001
Se1 0.00001 -0.00026 0.00013
Se2 -0.00007 -0.02127 -0.00061
Se3 0.00001 -0.00070 -0.00028
Yb1 0.00007 -0.02742 0.00064
Yb2 0.00013 0.00025 -0.00014
Yb3 0.00011 -0.02769 -0.00037
Yb4 -0.00006 0.00070 -0.00009
Pb1 0.00012 -0.00997 0.00051
Pb2 0.00003 -0.00027 -0.00001
Pb3 0.00003 0.00000 0.00013

N10 moved by -0.00002 -0.00132 0.01494; energy -112022.975897
N1 -0.00160 0.00196 0.00026
N2 -0.00170 -0.00117 0.00001
N3 -0.00007 -0.00023 0.00193
N4 0.00001 -0.00152 -0.02430
N5 -0.00253 0.00359 0.00000
N6 -0.00239 -0.00336 0.00006
N7 0.00236 0.00324 -0.00001
N8 0.00249 -0.00355 -0.00002
N9 0.00009 -0.00047 0.00305
N10 0.00016 0.00978 -0.18500
N11 0.00164 0.00123 0.00005
N12 0.00154 -0.00206 0.00012
Se1 0.00000 -0.00028 0.00160
Se2 -0.00006 -0.00137 -0.01048
Se3 0.00000 -0.00006 0.01368
Yb1 -0.00009 -0.00337 0.06369
Yb2 0.00013 0.00023 -0.00185
Yb3 0.00000 -0.00166 0.08514
Yb4 -0.00005 0.00072 -0.00364
Pb1 0.00004 -0.00136 0.05708
Pb2 0.00002 -0.00030 0.00127
Pb3 0.00003 0.00001 -0.00265

N10 moved by 0.00002 0.00132 -0.01494; energy -112022.975876
N1 -0.00082 0.00101 0.00017
N2 -0.00033 -0.00118 -0.00043
N3 -0.00006 -0.00035 -0.00253
N4 -0.00002 0.00219 0.02426
N5 -0.00257 0.00361 -0.00002
N6 -0.00236 -0.00331 0.00007
N7 0.00232 0.00320 0.00000
N8 0.00252 -0.00357 -0.00004
N9 0.00010 -0.00042 -0.00340
N10 -0.00026 -0.01026 0.18880
N11 0.00032 0.00123 -0.00020
N12 0.00074 -0.00112 -0.00010
Se1 0.00002 -0.00024 -0.00140
Se2 -0.00007 0.00127 0.01054
Se3 0.00003 0.00014 -0.01314
Yb1 0.00003 0.00267 -0.06388
Yb2 0.00013 0.00029 0.00165
Yb3 0.00019 0.00278 -0.08378
Yb4 -0.00006 0.00075 0.00348
Pb1 0.00010 0.00161 -0.06256
Pb2 0.00003 -0.00029 -0.00050
Pb3 0.00002 -0.00001 0.00299

N11 moved by 0.01500 0.00001 0.00001; energy -112022.969924
N1 -0.00117 0.00144 0.00021
N2 0.97418 1.05792 -0.00850
N3 -0.00006 -0.00029 -0.00062
N4 0.00000 0.00037 -0.00038
N5 -0.00292 0.00418 -0.00061
N6 -0.00236 -0.00333 0.00010
N7 0.00233 0.00321 0.00005
N8 0.00388 -0.00412 -0.00017
N9 0.00010 -0.00044 -0.00051
N10 -0.00004 -0.00019 0.00076
N11 -0.97614 -1.05799 0.01248
N12 0.00110 -0.00154 0.00000
Se1 0.00001 -0.00026 -0.00007
Se2 0.00021 -0.00006 -0.00106
Se3 0.00001 0.00004 0.00000
Yb1 -0.00002 -0.00038 0.00028
Yb2 0.00013 0.00027 0.00013
Yb3 0.00011 0.00053 0.00011
Yb4 -0.00006 0.00073 0.00018
Pb1 0.00068 0.00024 -0.00360
Pb2 0.00003 -0.00030 0.00073
Pb3 0.00003 0.00000 0.00047

N11 moved by -0.01500 -0.00001 -0.00001; energy -112022.969707
N1 -0.00124 0.00153 0.00022
N2 -1.01389 -1.14751 0.00897
N3 -0.00007 -0.00029 0.00003
N4 0.00000 0.00036 0.00047
N5 -0.00218 0.00305 0.00058
N6 -0.00239 -0.00333 0.00003
N7 0.00235 0.00322 -0.00006
N8 0.00113 -0.00303 0.00009
N9 0.00009 -0.00045 0.00015
N10 -0.00006 -0.00023 -0.00057
N11 1.01577 1.14768 -0.01331
N12 0.00117 -0.00163 0.00002
Se1 0.00001 -0.00026 0.00027
Se2 -0.00033 -0.00007 0.00085
Se3 0.00002 0.00004 0.00044
Yb1 -0.00003 -0.00034 -0.00018
Yb2 0.00013 0.00026 -0.00034
Yb3 0.00009 0.00053 -0.00017
Yb4 -0.00006 0.00074 -0.00036
Pb1 -0.00055 0.00006 0.00300
Pb2 0.00002 -0.00030 0.00000
Pb3 0.00003 0.00000 -0.00013

N11 moved by -0.00001 0.01500 0.00001; energy -112022.968263
N1 -0.00116 0.00143 0.00021
N2 1.05036 1.19283 -0.00935
N3 -0.00006 -0.00029 -0.00068
N4 0.00001 0.00035 -0.00031
N5 -0.00266 0.00477 -0.00003
N6 -0.00238 -0.00334 0.00010
N7 0.00234 0.00322 0.00005
N8 0.00265 -0.00367 -0.00107
N9 0.00010 -0.00044 -0.00057
N10 -0.00004 -0.00020 0.00011
N11 -1.05051 -1.19401 0.01298
N12 0.00109 -0.00153 0.00000
Se1 0.00001 -0.00026 -0.00010
Se2 -0.00007 0.00021 -0.00037
Se3 0.00001 0.00004 -0.00005
Yb1 -0.00004 -0.00030 0.00021
Yb2 0.00013 0.00027 0.00017
Yb3 0.00009 0.00054 0.00020
Yb4 -0.00006 0.00073 0.00023
Pb1 0.00016 -0.00003 -0.00303
Pb2 0.00002 -0.00031 0.00076
Pb3 0.00003 0.00000 0.00052

N11 moved by 0.00001 -0.01500 -0.00001; energy -112022.967886
N1 -0.00125 0.00154 0.00022
N2 -1.15397 -1.26317 0.01009
N3 -0.00006 -0.00030 0.00009
N4 -0.00001 0.00038 0.00038
N5 -0.00248 0.00245 0.00000
N6 -0.00237 -0.00333 0.00003
N7 0.00234 0.00321 -0.00006
N8 0.00240 -0.00347 0.00098
N9 0.00010 -0.00045 0.00021
N10 -0.00006 -0.00023 0.00011
N11 1.15404 1.26448 -0.01401
N12 0.00118 -0.00164 0.00002
Se1 0.00001 -0.00026 0.00031
Se2 -0.00004 -0.00036 0.00009
Se3 0.00001 0.00003 0.00050
Yb1 -0.00002 -0.00042 -0.00008
Yb2 0.00013 0.00026 -0.00038
Yb3 0.00010 0.00052 -0.00025
Yb4 -0.00006 0.00073 -0.00041
Pb1 -0.00001 0.00033 0.00238
Pb2 0.00003 -0.00029 -0.00004
Pb3 0.00003 0.00000 -0.00019

N11 moved by -0.00002 -0.00132 0.01494; energy -112022.977176
N1 -0.00121 0.00150 0.00021
N2 -0.10095 -0.11225 -0.00103
N3 -0.00006 -0.00029 -0.00019
N4 -0.00008 0.00036 0.00016
N5 -0.00316 0.00361 0.00044
N6 -0.00234 -0.00329 0.00002
N7 0.00230 0.00316 -0.00006
N8 0.00232 -0.00454 0.00150
N9 0.00010 -0.00044 -0.00008
N10 -0.00013 -0.00021 0.00023
N11 0.10213 0.11305 -0.00396
N12 0.00115 -0.00160 0.00001
Se1 0.00001 -0.00026 0.00016
Se2 -0.00038 -0.00007 0.00030
Se3 0.00001 0.00004 0.00027
Yb1 0.00010 -0.00038 0.00027
Yb2 0.00013 0.00026 -0.00017
Yb3 0.00012 0.00053 -0.00011
Yb4 -0.00006 0.00074 -0.00017
Pb1 -0.00001 0.00041 0.00187
Pb2 0.00003 -0.00031 0.00028
Pb3 0.00003 0.00000 0.00007

N11 moved by 0.00002 0.00132 -0.01494; energy -112022.977148
N1 -0.00120 0.00148 0.00022
N2 0.11803 0.13161 -0.00401
N3 -0.00006 -0.00029 -0.00037
N4 0.00007 0.00037 -0.00005
N5 -0.00192 0.00360 -0.00050
N6 -0.00241 -0.00338 0.00012
N7 0.00238 0.00328 0.00006
N8 0.00271 -0.00255 -0.00162
N9 0.00009 -0.00044 -0.00025
N10 0.00003 -0.00021 -0.00002
N11 -0.11932 -0.13235 0.00847
N12 0.00113 -0.00158 0.00001
Se1 0.00001 -0.00026 0.00007
Se2 0.00024 -0.00007 -0.00050
Se3 0.00002 0.00004 0.00020
Yb1 -0.00015 -0.00034 -0.00015
Yb2 0.00013 0.00026 -0.00005
Yb3 0.00008 0.00053 0.00004
Yb4 -0.00006 0.00073 -0.00004
Pb1 0.00015 -0.00011 -0.00226
Pb2 0.00002 -0.00029 0.00042
Pb3 0.00003 0.00000 0.00023

N12 moved by 0.01500 0.00001 0.00001; energy -112022.969725
N1 1.00182 -1.05733 -0.04780
N2 -0.00097 -0.00112 -0.00019
N3 -0.00010 -0.00030 0.00009
N4 0.00000 0.00037 0.00050
N5 -0.00254 0.00360 -0.00005
N6 -0.00279 -0.00397 0.00063
N7 0.00368 0.00381 0.00019
N8 0.00250 -0.00356 -0.00008
N9 0.00009 -0.00043 -0.00079
N10 -0.00005 -0.00022 0.00051
N11 0.00094 0.00117 -0.00006
N12 -1.00337 1.05689 0.04369
Se1 0.00007 -0.00013 0.00114
Se2 -0.00007 -0.00007 0.00009
Se3 0.00001 0.00004 0.00045
Yb1 -0.00003 -0.00036 -0.00025
Yb2 0.00016 0.00028 -0.00024
Yb3 0.00010 0.00053 -0.00036
Yb4 -0.00004 0.00073 -0.00030
Pb1 0.00007 0.00015 -0.00056
Pb2 0.00002 -0.00030 -0.00003
Pb3 0.00053 0.00023 0.00345

N12 moved by -0.01500 -0.00001 -0.00001; energy -112022.969485
N1 -1.04535 1.14953 0.05211
N2 -0.00105 -0.00121 -0.00021
N3 -0.00003 -0.00028 -0.00063
N4 0.00000 0.00036 -0.00035
N5 -0.00256 0.00360 0.00003
N6 -0.00196 -0.00273 -0.00049
N7 0.00099 0.00265 -0.00018
N8 0.00251 -0.00356 0.00002
N9 0.00010 -0.00046 0.00046
N10 -0.00005 -0.00021 -0.00029
N11 0.00101 0.00127 -0.00007
N12 1.04679 -1.14929 -0.04772
Se1 -0.00004 -0.00040 -0.00093
Se2 -0.00007 -0.00007 -0.00029
Se3 0.00001 0.00004 0.00003
Yb1 -0.00003 -0.00037 0.00033
Yb2 0.00009 0.00025 0.00003
Yb3 0.00010 0.00053 0.00026
Yb4 -0.00007 0.00074 0.00008
Pb1 0.00007 0.00015 0.00009
Pb2 0.00003 -0.00030 0.00069
Pb3 -0.00049 -0.00023 -0.00298

N12 moved by -0.00001 0.01500 0.00001; energy -112022.968121
N1 -1.15592 1.22974 0.05656
N2 -0.00106 -0.00122 -0.00021
N3 -0.00005 -0.00029 -0.00057
N4 0.00000 0.00036 -0.00042
N5 -0.00255 0.00359 0.00003
N6 -0.00229 -0.00222 0.00004
N7 0.00224 0.00312 -0.00102
N8 0.00250 -0.00355 0.00002
N9 0.00010 -0.00044 -0.00019
N10 -0.00005 -0.00021 -0.00037
N11 0.00102 0.00127 -0.00007
N12 1.15564 -1.23095 -0.05277
Se1 0.00024 0.00007 -0.00018
Se2 -0.00007 -0.00007 -0.00033
Se3 0.00001 0.00004 -0.00002
Yb1 -0.00003 -0.00037 0.00038
Yb2 0.00011 0.00033 -0.00003
Yb3 0.00010 0.00053 0.00033
Yb4 -0.00006 0.00073 0.00011
Pb1 0.00007 0.00015 0.00016
Pb2 0.00002 -0.00030 0.00076
Pb3 0.00004 -0.00032 -0.00220

N12 moved by 0.00001 -0.01500 -0.00001; energy -112022.968489
N1 1.05348 -1.16292 -0.05150
N2 -0.00096 -0.00111 -0.00019
N3 -0.00008 -0.00029 0.00005
N4 0.00000 0.00037 0.00057
N5 -0.00255 0.00360 -0.00005
N6 -0.00249 -0.00448 0.00010
N7 0.00247 0.00334 0.00103
N8 0.00251 -0.00357 -0.00008
N9 0.00009 -0.00045 -0.00018
N10 -0.00005 -0.00022 0.00059
N11 0.00093 0.00117 -0.00006
N12 -1.05332 1.16392 0.04790
Se1 -0.00021 -0.00060 0.00046
Se2 -0.00007 -0.00007 0.00012
Se3 0.00001 0.00004 0.00050
Yb1 -0.00003 -0.00036 -0.00030
Yb2 0.00015 0.00019 -0.00022
Yb3 0.00010 0.00052 -0.00042
Yb4 -0.00006 0.00073 -0.00033
Pb1 0.00007 0.00015 -0.00062
Pb2 0.00003 -0.00030 -0.00010
Pb3 0.00002 0.00033 0.00273

N12 moved by -0.00002 -0.00132 0.01494; energy -112022.977229
N1 0.05760 -0.06251 -0.00121
N2 -0.00100 -0.00115 -0.00020
N3 0.00005 -0.00028 -0.00013
N4 0.00000 0.00037 0.00021
N5 -0.00258 0.00364 -0.00005
N6 -0.00177 -0.00329 0.00052
N7 0.00257 0.00217 0.00157
N8 0.00255 -0.00362 -0.00009
N9 0.00016 -0.00042 0.00001
N10 -0.00005 -0.00021 0.00024
N11 0.00096 0.00121 -0.00007
N12 -0.05898 0.06310 -0.00333
Se1 0.00041 -0.00034 0.00051
Se2 -0.00007 -0.00007 -0.00004
Se3 0.00001 0.00004 0.00031
Yb1 -0.00003 -0.00036 -0.00005
Yb2 -0.00004 0.00026 0.00016
Yb3 0.00010 0.00053 -0.00016
Yb4 -0.00007 0.00073 -0.00017
Pb1 0.00007 0.00015 -0.00034
Pb2 0.00003 -0.00030 0.00021
Pb3 0.00009 0.00039 0.00210

N12 moved by 0.00002 0.00132 -0.01494; energy -112022.977239
N1 -0.03965 0.04324 0.00261
N2 -0.00103 -0.00118 -0.00020
N3 -0.00018 -0.00030 -0.00043
N4 0.00000 0.00036 -0.00010
N5 -0.00252 0.00356 0.00003
N6 -0.00297 -0.00339 -0.00035
N7 0.00213 0.00422 -0.00152
N8 0.00246 -0.00350 0.00003
N9 0.00002 -0.00047 -0.00036
N10 -0.00005 -0.00021 -0.00006
N11 0.00099 0.00124 -0.00006
N12 0.04087 -0.04397 0.00241
Se1 -0.00040 -0.00018 -0.00030
Se2 -0.00007 -0.00007 -0.00018
Se3 0.00001 0.00004 0.00015
Yb1 -0.00003 -0.00036 0.00016
Yb2 0.00030 0.00026 -0.00040
Yb3 0.00010 0.00053 0.00009
Yb4 -0.00004 0.00074 -0.00003
Pb1 0.00007 0.00015 -0.00009
Pb2 0.00002 -0.00030 0.00049
Pb3 -0.00003 -0.00039 -0.00186

Se1 moved by 0.01500 0.00001 0.00001; energy -112022.977033
N1 -0.00091 0.00140 -0.00020
N2 -0.00101 -0.00117 -0.00020
N3 0.01230 -0.00028 -0.00021
N4 0.00000 0.00036 0.00004
N5 -0.00255 0.00360 -0.00001
N6 -0.00238 -0.00333 0.00007
N7 0.00234 0.00322 -0.00001
N8 0.00251 -0.00356 -0.00003
N9 0.00887 -0.00046 -0.00027
N10 -0.00006 -0.00021 0.00007
N11 0.00098 0.00122 -0.00007
N12 0.00118 -0.00136 0.00044
Se1 -0.03429 -0.00068 0.00061
Se2 -0.00007 -0.00008 -0.00013
Se3 -0.00004 0.00005 0.00021
Yb1 -0.00002 -0.00035 0.00009
Yb2 -0.00065 0.00022 -0.00068
Yb3 0.00012 0.00050 -0.00001
Yb4 -0.00166 0.00075 -0.00012
Pb1 0.00007 0.00015 -0.00021
Pb2 0.00016 -0.00030 0.00036
Pb3 0.01514 0.00030 0.00027

Se1 moved by -0.01500 -0.00001 -0.00001; energy -112022.977033
N1 -0.00148 0.00156 0.00064
N2 -0.00101 -0.00117 -0.00020
N3 -0.01243 -0.00031 -0.00020
N4 0.00000 0.00036 0.00006
N5 -0.00255 0.00360 -0.00001
N6 -0.00237 -0.00333 0.00007
N7 0.00234 0.00322 0.00000
N8 0.00251 -0.00356 -0.00003
N9 -0.00868 -0.00044 -0.00031
N10 -0.00004 -0.00021 0.00009
N11 0.00098 0.00122 -0.00007
N12 0.00107 -0.00181 -0.00042
Se1 0.03429 -0.00033 0.00076
Se2 -0.00006 -0.00008 -0.00012
Se3 0.00006 0.00004 0.00021
Yb1 -0.00003 -0.00034 0.00008
Yb2 0.00093 0.00022 -0.00073
Yb3 0.00008 0.00050 -0.00002
Yb4 0.00155 0.00076 -0.00013
Pb1 0.00007 0.00015 -0.00022
Pb2 -0.00011 -0.00030 0.00034
Pb3 -0.01509 0.00026 0.00023

Se1 moved by -0.00001 0.01500 0.00001; energy -112022.977177
N1 -0.00126 0.00191 -0.00003
N2 -0.00101 -0.00116 -0.00020
N3 -0.00009 0.00005 0.00090
N4 0.00000 0.00046 0.00016
N5 -0.00255 0.00360 -0.00001
N6 -0.00238 -0.00333 0.00007
N7 0.00234 0.00322 -0.00001
N8 0.00251 -0.00356 -0.00003
N9 0.00012 0.01401 -0.00483
N10 -0.00005 -0.00021 0.00008
N11 0.00098 0.00122 -0.00006
N12 0.00126 -0.00125 -0.00004
Se1 -0.00014 -0.01501 0.00221
Se2 -0.00007 -0.00008 -0.00010
Se3 0.00001 -0.00022 0.00007
Yb1 -0.00003 -0.00036 0.00005
Yb2 0.00017 0.00339 0.00041
Yb3 0.00010 0.00052 -0.00002
Yb4 -0.00007 -0.00185 0.00113
Pb1 0.00007 0.00015 -0.00022
Pb2 0.00003 -0.00042 0.00025
Pb3 0.00006 -0.00106 0.00024

Se1 moved by 0.00001 -0.01500 -0.00001; energy -112022.977192
N1 -0.00114 0.00105 0.00047
N2 -0.00101 -0.00117 -0.00020
N3 -0.00004 -0.00067 -0.00121
N4 0.00000 0.00027 -0.00003
N5 -0.00255 0.00360 -0.00001
N6 -0.00237 -0.00333 0.00006
N7 0.00234 0.00322 0.00000
N8 0.00251 -0.00356 -0.00003
N9 0.00007 -0.01501 0.00363
N10 -0.00005 -0.00021 0.00011
N11 0.00098 0.00122 -0.00007
N12 0.00100 -0.00193 0.00007
Se1 0.00016 0.01307 -0.00152
Se2 -0.00007 -0.00007 -0.00012
Se3 0.00001 0.00030 0.00037
Yb1 -0.00003 -0.00037 0.00005
Yb2 0.00009 -0.00292 -0.00057
Yb3 0.00010 0.00054 -0.00005
Yb4 -0.00005 0.00335 -0.00120
Pb1 0.00007 0.00015 -0.00021
Pb2 0.00002 -0.00017 0.00043
Pb3 -0.00001 0.00263 0.00003

Se1 moved by -0.00002 -0.00132 0.01494; energy -112022.976822
N1 -0.00220 0.00162 0.00088
N2 -0.00084 -0.00097 -0.00016
N3 -0.00008 0.00016 0.01298
N4 0.00000 0.00038 0.00203
N5 -0.00255 0.00360 -0.00002
N6 -0.00239 -0.00337 0.00002
N7 0.00236 0.00325 -0.00005
N8 0.00251 -0.00356 -0.00004
N9 0.00009 -0.00364 -0.00876
N10 -0.00005 -0.00023 0.00159
N11 0.00081 0.00102 -0.00004
N12 0.00218 -0.00195 0.00041
Se1 0.00004 0.00290 -0.06212
Se2 -0.00007 -0.00007 0.00064
Se3 0.00001 0.00011 0.00054
Yb1 -0.00003 -0.00035 -0.00111
Yb2 0.00011 0.00011 0.03895
Yb3 0.00010 0.00050 -0.00121
Yb4 -0.00006 0.00126 0.00166
Pb1 0.00007 0.00015 -0.00147
Pb2 0.00003 -0.00025 -0.00151
Pb3 -0.00001 -0.00070 0.01679

Se1 moved by 0.00002 0.00132 -0.01494; energy -112022.976810
N1 -0.00024 0.00136 -0.00040
N2 -0.00119 -0.00137 -0.00024
N3 -0.00005 -0.00075 -0.01382
N4 0.00000 0.00035 -0.00190
N5 -0.00255 0.00360 0.00000
N6 -0.00236 -0.00329 0.00011
N7 0.00232 0.00318 0.00004
N8 0.00251 -0.00356 -0.00002
N9 0.00010 0.00284 0.00824
N10 -0.00005 -0.00019 -0.00142
N11 0.00115 0.00142 -0.00009
N12 0.00013 -0.00125 -0.00035
Se1 -0.00002 -0.00336 0.06407
Se2 -0.00006 -0.00008 -0.00088
Se3 0.00001 -0.00004 -0.00010
Yb1 -0.00003 -0.00037 0.00124
Yb2 0.00016 0.00027 -0.04058
Yb3 0.00010 0.00052 0.00116
Yb4 -0.00006 0.00021 -0.00186
Pb1 0.00007 0.00014 0.00104
Pb2 0.00002 -0.00034 0.00219
Pb3 0.00007 0.00071 -0.01641

Se2 moved by 0.01500 0.00001 0.00001; energy -112022.977006
N1 -0.00121 0.00149 0.00022
N2 -0.00082 -0.00128 0.00010
N3 -0.00006 -0.00029 -0.00029
N4 0.01202 0.00036 -0.00001
N5 -0.00255 0.00360 -0.00001
N6 -0.00238 -0.00333 0.00007
N7 0.00234 0.00322 -0.00001
N8 0.00250 -0.00356 -0.00003
N9 0.00005 -0.00044 -0.00016
N10 0.01063 -0.00019 0.00023
N11 0.00124 0.00120 -0.00038
N12 0.00114 -0.00159 0.00001
Se1 0.00001 -0.00026 0.00010
Se2 -0.03770 -0.00001 -0.00078
Se3 0.00045 0.00004 0.00021
Yb1 0.00106 -0.00036 0.00074
Yb2 0.00014 0.00025 -0.00010
Yb3 -0.00131 0.00051 0.00003
Yb4 0.00003 0.00074 -0.00010
Pb1 0.01466 0.00020 -0.00033
Pb2 -0.00026 -0.00030 0.00034
Pb3 0.00003 0.00000 0.00015

Se2 moved by -0.01500 -0.00001 -0.00001; energy -112022.977008
N1 -0.00121 0.00149 0.00022
N2 -0.00119 -0.00104 -0.00051
N3 -0.00007 -0.00029 -0.00028
N4 -0.01202 0.00037 -0.00002
N5 -0.00255 0.00360 -0.00001
N6 -0.00238 -0.00333 0.00007
N7 0.00234 0.00322 -0.00001
N8 0.00251 -0.00356 -0.00003
N9 0.00014 -0.00044 -0.00015
N10 -0.01073 -0.00023 0.00021
N11 0.00070 0.00123 0.00025
N12 0.00114 -0.00159 0.00001
Se1 0.00002 -0.00026 0.00010
Se2 0.03757 -0.00021 -0.00072
Se3 -0.00042 0.00004 0.00022
Yb1 -0.00111 -0.00036 0.00073
Yb2 0.00013 0.00025 -0.00010
Yb3 0.00150 0.00051 0.00002
Yb4 -0.00015 0.00074 -0.00010
Pb1 -0.01453 0.00016 -0.00037
Pb2 0.00031 -0.00029 0.00034
Pb3 0.00002 0.00000 0.00014

Se2 moved by -0.00001 0.01500 0.00001; energy -112022.977130
N1 -0.00121 0.00149 0.00022
N2 -0.00107 -0.00092 -0.00012
N3 -0.00006 -0.00019 -0.00028
N4 0.00002 0.00060 -0.00009
N5 -0.00255 0.00360 -0.00001
N6 -0.00238 -0.00333 0.00007
N7 0.00234 0.00322 -0.00001
N8 0.00251 -0.00356 -0.00003
N9 0.00010 -0.00044 -0.00015
N10 -0.00009 0.02098 0.00109
N11 0.00098 0.00151 -0.00004
N12 0.00114 -0.00159 0.00001
Se1 0.00001 -0.00027 0.00011
Se2 0.00006 -0.02117 -0.00044
Se3 0.00001 0.00074 0.00030
Yb1 -0.00006 0.00233 -0.00050
Yb2 0.00013 0.00025 -0.00011
Yb3 0.00011 -0.00297 0.00008
Yb4 -0.00006 0.00078 -0.00013
Pb1 0.00004 -0.00019 -0.00043
Pb2 0.00003 -0.00085 0.00033
Pb3 0.00003 0.00000 0.00015

Se2 moved by 0.00001 -0.01500 -0.00001; energy -112022.977134
N1 -0.00121 0.00149 0.00022
N2 -0.00095 -0.00141 -0.00029
N3 -0.00006 -0.00039 -0.00029
N4 -0.00003 0.00013 -0.00004
N5 -0.00255 0.00360 -0.00001
N6 -0.00238 -0.00333 0.00007
N7 0.00234 0.00322 -0.00001
N8 0.00251 -0.00356 -0.00003
N9 0.00009 -0.00045 -0.00017
N10 -0.00001 -0.02144 0.00002
N11 0.00097 0.00093 -0.00010
N12 0.00114 -0.00159 0.00001
Se1 0.00001 -0.00025 0.00011
Se2 -0.00019 0.02085 -0.00025
Se3 0.00001 -0.00066 0.00021
Yb1 0.00001 -0.00305 0.00057
Yb2 0.00013 0.00027 -0.00011
Yb3 0.00008 0.00403 -0.00029
Yb4 -0.00006 0.00068 -0.00008
Pb1 0.00010 0.00069 -0.00009
Pb2 0.00002 0.00026 0.00040
Pb3 0.00003 0.00000 0.00016

Se2 moved by -0.00002 -0.00132 0.01494; energy -112022.976784
N1 -0.00139 0.00172 0.00024
N2 -0.00006 -0.00088 0.00005
N3 -0.00007 -0.00033 0.00137
N4 -0.00002 -0.00016 0.01459
N5 -0.00254 0.00357 -0.00005
N6 -0.00238 -0.00334 0.00006
N7 0.00234 0.00322 -0.00001
N8 0.00249 -0.00353 -0.00007
N9 0.00009 -0.00045 0.00132
N10 -0.00005 -0.00180 -0.01038
N11 0.00004 0.00097 0.00029
N12 0.00133 -0.00182 0.00006
Se1 0.00001 -0.00025 0.00086
Se2 0.00000 0.00182 -0.06772
Se3 0.00001 -0.00003 0.00027
Yb1 -0.00006 -0.00048 0.04426
Yb2 0.00013 0.00024 -0.00123
Yb3 0.00010 0.00086 0.00157
Yb4 -0.00006 0.00075 -0.00116
Pb1 0.00004 0.00017 0.01880
Pb2 0.00003 -0.00025 -0.00194
Pb3 0.00003 -0.00001 -0.00116

Se2 moved by 0.00002 0.00132 -0.01494; energy -112022.976797
N1 -0.00102 0.00126 0.00020
N2 -0.00199 -0.00146 -0.00048
N3 -0.00006 -0.00025 -0.00195
N4 0.00002 0.00089 -0.01417
N5 -0.00257 0.00363 0.00003
N6 -0.00237 -0.00333 0.00007
N7 0.00234 0.00322 0.00000
N8 0.00252 -0.00359 0.00001
N9 0.00010 -0.00044 -0.00164
N10 -0.00005 0.00127 0.01066
N11 0.00194 0.00148 -0.00046
N12 0.00095 -0.00137 -0.00004
Se1 0.00002 -0.00027 -0.00066
Se2 -0.00012 -0.00186 0.06559
Se3 0.00001 0.00011 0.00015
Yb1 0.00000 -0.00018 -0.04258
Yb2 0.00013 0.00026 0.00104
Yb3 0.00010 0.00017 -0.00157
Yb4 -0.00006 0.00073 0.00096
Pb1 0.00009 0.00006 -0.01927
Pb2 0.00002 -0.00034 0.00265
Pb3 0.00002 0.00001 0.00146

Se3 moved by 0.01500 0.00001 0.00001; energy -112022.976986
N1 -0.00121 0.00149 0.00022
N2 -0.00102 -0.00117 -0.00020
N3 0.00195 -0.00029 -0.00028
N4 0.00938 0.00038 -0.00002
N5 -0.00255 0.00360 -0.00001
N6 -0.00238 -0.00333 0.00007
N7 0.00234 0.00322 -0.00001
N8 0.00251 -0.00356 -0.00003
N9 -0.00439 -0.00044 -0.00015
N10 0.01047 -0.00021 0.00015
N11 0.00097 0.00122 -0.00007
N12 0.00114 -0.00159 0.00001
Se1 -0.00006 -0.00026 0.00011
Se2 0.00036 -0.00008 -0.00011
Se3 -0.04048 0.00002 0.00092
Yb1 -0.00155 -0.00037 0.00002
Yb2 0.00057 0.00026 -0.00010
Yb3 0.00484 0.00053 -0.00070
Yb4 0.00641 0.00073 -0.00022
Pb1 -0.00030 0.00015 -0.00021
Pb2 0.01292 -0.00030 0.00046
Pb3 0.00007 0.00000 0.00016

Se3 moved by -0.01500 -0.00001 -0.00001; energy -112022.976986
N1 -0.00121 0.00149 0.00022
N2 -0.00101 -0.00117 -0.00021
N3 -0.00208 -0.00029 -0.00029
N4 -0.00939 0.00036 -0.00004
N5 -0.00255 0.00360 -0.00001
N6 -0.00238 -0.00333 0.00007
N7 0.00234 0.00322 -0.00001
N8 0.00251 -0.00356 -0.00003
N9 0.00458 -0.00044 -0.00014
N10 -0.01058 -0.00022 0.00013
N11 0.00098 0.00122 -0.00006
N12 0.00114 -0.00159 0.00001
Se1 0.00008 -0.00026 0.00011
Se2 -0.00049 -0.00007 -0.00011
Se3 0.04050 0.00005 0.00099
Yb1 0.00150 -0.00036 0.00002
Yb2 -0.00031 0.00026 -0.00010
Yb3 -0.00465 0.00053 -0.00070
Yb4 -0.00652 0.00073 -0.00023
Pb1 0.00044 0.00015 -0.00021
Pb2 -0.01287 -0.00031 0.00044
Pb3 -0.00002 0.00000 0.00016

Se3 moved by -0.00001 0.01500 0.00001; energy -112022.977009
N1 -0.00121 0.00149 0.00022
N2 -0.00101 -0.00116 -0.00020
N3 -0.00007 0.00451 -0.00007
N4 -0.00001 0.01385 -0.00015
N5 -0.00255 0.00360 -0.00001
N6 -0.00238 -0.00333 0.00007
N7 0.00234 0.00322 -0.00001
N8 0.00251 -0.00356 -0.00003
N9 0.00009 0.00027 -0.00012
N10 -0.00005 0.00053 0.00013
N11 0.00097 0.00123 -0.00006
N12 0.00114 -0.00159 0.00001
Se1 0.00002 -0.00052 0.00018
Se2 -0.00006 0.00062 -0.00013
Se3 0.00003 -0.03744 -0.00005
Yb1 -0.00002 -0.00174 -0.00012
Yb2 0.00013 0.00048 -0.00027
Yb3 0.00010 -0.00116 0.00021
Yb4 -0.00006 -0.00245 -0.00012
Pb1 0.00007 -0.00036 -0.00021
Pb2 0.00002 0.02352 0.00059
Pb3 0.00002 0.00002 0.00015

Se3 moved by 0.00001 -0.01500 -0.00001; energy -112022.977008
N1 -0.00121 0.00149 0.00021
N2 -0.00101 -0.00117 -0.00020
N3 -0.00005 -0.00510 -0.00039
N4 0.00001 -0.01312 -0.00026
N5 -0.00255 0.00360 -0.00001
N6 -0.00238 -0.00333 0.00007
N7 0.00234 0.00322 -0.00001
N8 0.00251 -0.00356 -0.00003
N9 0.00010 -0.00116 -0.00022
N10 -0.00005 -0.00095 0.00018
N11 0.00098 0.00122 -0.00007
N12 0.00114 -0.00159 0.00001
Se1 0.00001 0.00001 0.00007
Se2 -0.00007 -0.00078 -0.00011
Se3 -0.00001 0.03754 0.00057
Yb1 -0.00003 0.00101 0.00023
Yb2 0.00013 0.00005 0.00006
Yb3 0.00010 0.00221 -0.00028
Yb4 -0.00006 0.00391 -0.00008
Pb1 0.00007 0.00065 -0.00025
Pb2 0.00003 -0.02412 0.00036
Pb3 0.00003 -0.00003 0.00016

Se3 moved by -0.00002 -0.00132 0.01494; energy -112022.976387
N1 -0.00141 0.00175 0.00023
N2 -0.00079 -0.00089 -0.00017
N3 -0.00006 -0.00036 -0.00096
N4 0.00000 -0.00089 -0.00855
N5 -0.00254 0.00359 -0.00001
N6 -0.00239 -0.00335 0.00006
N7 0.00235 0.00323 -0.00001
N8 0.00250 -0.00355 -0.00003
N9 0.00010 -0.00061 0.00260
N10 -0.00007 0.00012 0.01341
N11 0.00076 0.00095 -0.00005
N12 0.00135 -0.00185 0.00007
Se1 0.00001 -0.00039 0.00039
Se2 -0.00007 -0.00009 -0.00004
Se3 0.00013 0.00309 -0.12103
Yb1 -0.00003 -0.00029 0.00044
Yb2 0.00013 0.00019 -0.00002
Yb3 0.00006 0.00038 0.03812
Yb4 -0.00010 0.00110 0.05318
Pb1 0.00007 0.00017 -0.00256
Pb2 0.00000 -0.00243 0.02701
Pb3 0.00003 0.00012 -0.00209

Se3 moved by 0.00002 0.00132 -0.01494; energy -112022.976386
N1 -0.00100 0.00123 0.00020
N2 -0.00123 -0.00144 -0.00023
N3 -0.00007 -0.00025 0.00039
N4 0.00000 0.00171 0.00853
N5 -0.00256 0.00361 -0.00001
N6 -0.00237 -0.00332 0.00007
N7 0.00233 0.00321 0.00000
N8 0.00251 -0.00357 -0.00003
N9 0.00010 -0.00029 -0.00285
N10 -0.00003 -0.00055 -0.01353
N11 0.00119 0.00150 -0.00008
N12 0.00093 -0.00133 -0.00005
Se1 0.00002 -0.00013 -0.00020
Se2 -0.00006 -0.00006 -0.00018
Se3 -0.00011 -0.00303 0.12022
Yb1 -0.00003 -0.00043 -0.00033
Yb2 0.00013 0.00031 -0.00014
Yb3 0.00013 0.00061 -0.03970
Yb4 -0.00001 0.00044 -0.05024
Pb1 0.00007 0.00012 0.00210
Pb2 0.00005 0.00179 -0.02630
Pb3 0.00002 -0.00012 0.00236

Yb1 moved by 0.01500 0.00001 0.00001; energy -112022.976283
N1 -0.00121 0.00149 0.00022
N2 -0.00100 -0.00117 -0.00033
N3 -0.00003 -0.00029 -0.00031
N4 0.04848 0.00039 0.00240
N5 -0.00255 0.00360 -0.00001
N6 -0.00238 -0.00333 0.00007
N7 0.00234 0.00322 -0.00001
N8 0.00251 -0.00356 -0.00003
N9 0.00021 -0.00044 -0.00017
N10 0.02481 -0.00027 0.00028
N11 0.00098 0.00121 0.00006
N12 0.00114 -0.00159 0.00001
Se1 0.00002 -0.00026 0.00010
Se2 0.00102 -0.00012 -0.00053
Se3 -0.00152 0.00005 0.00024
Yb1 -0.13428 -0.00034 -0.00254
Yb2 0.00004 0.00025 -0.00008
Yb3 0.06310 0.00051 0.00016
Yb4 -0.00020 0.00074 -0.00009
Pb1 -0.00351 0.00020 0.00000
Pb2 0.00204 -0.00030 0.00042
Pb3 0.00002 0.00000 0.00016

Yb1 moved by -0.01500 -0.00001 -0.00001; energy -112022.976283
N1 -0.00121 0.00149 0.00022
N2 -0.00102 -0.00116 -0.00008
N3 -0.00010 -0.00029 -0.00031
N4 -0.04849 0.00033 0.00234
N5 -0.00255 0.00360 -0.00001
N6 -0.00238 -0.00333 0.00007
N7 0.00234 0.00322 -0.00001
N8 0.00251 -0.00356 -0.00003
N9 -0.00002 -0.00044 -0.00017
N10 -0.02491 -0.00013 0.00025
N11 0.00097 0.00123 -0.00019
N12 0.00114 -0.00159 0.00001
Se1 0.00001 -0.00026 0.00010
Se2 -0.00115 -0.00005 -0.00054
Se3 0.00155 0.00004 0.00024
Yb1 0.13424 -0.00034 -0.00235
Yb2 0.00023 0.00025 -0.00008
Yb3 -0.06290 0.00045 0.00005
Yb4 0.00009 0.00074 -0.00009
Pb1 0.00365 0.00010 0.00000
Pb2 -0.00199 -0.00030 0.00042
Pb3 0.00003 0.00000 0.00016

Yb1 moved by -0.00001 0.01500 0.00001; energy -112022.975934
N1 -0.00121 0.00149 0.00022
N2 -0.00102 -0.00110 -0.00019
N3 -0.00007 -0.00065 -0.00023
N4 -0.00004 0.02984 -0.00043
N5 -0.00255 0.00360 -0.00001
N6 -0.00238 -0.00333 0.00007
N7 0.00234 0.00322 -0.00001
N8 0.00251 -0.00356 -0.00003
N9 0.00010 -0.00050 -0.00011
N10 -0.00009 0.02688 -0.00063
N11 0.00096 0.00128 -0.00008
N12 0.00114 -0.00160 0.00001
Se1 0.00001 -0.00025 0.00012
Se2 -0.00007 0.00258 0.00011
Se3 0.00001 -0.00132 0.00006
Yb1 0.00012 -0.18051 0.00108
Yb2 0.00013 0.00022 -0.00013
Yb3 0.00006 0.10274 0.00092
Yb4 -0.00006 0.00077 -0.00014
Pb1 0.00008 0.02008 -0.00054
Pb2 0.00003 0.00010 -0.00016
Pb3 0.00003 0.00000 0.00011

Yb1 moved by 0.00001 -0.01500 -0.00001; energy -112022.975946
N1 -0.00120 0.00149 0.00022
N2 -0.00100 -0.00123 -0.00021
N3 -0.00007 0.00007 -0.00031
N4 0.00003 -0.02906 0.00068
N5 -0.00255 0.00360 -0.00001
N6 -0.00238 -0.00333 0.00007
N7 0.00234 0.00322 0.00000
N8 0.00251 -0.00356 -0.00003
N9 0.00010 -0.00039 -0.00018
N10 -0.00001 -0.02699 0.00065
N11 0.00099 0.00116 -0.00005
N12 0.00114 -0.00159 0.00001
Se1 0.00001 -0.00027 0.00010
Se2 -0.00006 -0.00272 -0.00012
Se3 0.00001 0.00141 0.00018
Yb1 -0.00017 0.17948 -0.00165
Yb2 0.00013 0.00027 -0.00007
Yb3 0.00014 -0.10180 0.00079
Yb4 -0.00006 0.00071 -0.00006
Pb1 0.00006 -0.01978 -0.00069
Pb2 0.00003 -0.00069 0.00056
Pb3 0.00003 -0.00001 0.00016

Yb1 moved by -0.00002 -0.00132 0.01494; energy -112022.975882
N1 -0.00092 0.00114 0.00018
N2 -0.00125 -0.00134 0.00006
N3 -0.00006 -0.00032 -0.00199
N4 -0.00011 -0.00244 0.08249
N5 -0.00255 0.00360 -0.00001
N6 -0.00236 -0.00332 0.00007
N7 0.00233 0.00320 0.00000
N8 0.00250 -0.00356 -0.00003
N9 0.00010 -0.00043 -0.00233
N10 -0.00011 -0.00313 0.06368
N11 0.00121 0.00137 0.00016
N12 0.00085 -0.00125 -0.00007
Se1 0.00002 -0.00026 -0.00107
Se2 -0.00009 -0.00091 0.04247
Se3 0.00001 0.00002 0.00056
Yb1 0.00020 0.01700 -0.18685
Yb2 0.00013 0.00028 0.00103
Yb3 0.00008 -0.00848 -0.02509
Yb4 -0.00006 0.00072 0.00254
Pb1 0.00006 -0.00163 0.01147
Pb2 0.00002 -0.00027 0.01062
Pb3 0.00002 0.00000 0.00210

Yb1 moved by 0.00002 0.00132 -0.01494; energy -112022.975873
N1 -0.00149 0.00183 0.00025
N2 -0.00079 -0.00101 -0.00046
N3 -0.00007 -0.00026 0.00143
N4 0.00009 0.00319 -0.08053
N5 -0.00255 0.00360 -0.00001
N6 -0.00239 -0.00335 0.00006
N7 0.00235 0.00323 -0.00001
N8 0.00251 -0.00356 -0.00003
N9 0.00009 -0.00046 0.00203
N10 0.00001 0.00267 -0.06385
N11 0.00075 0.00110 -0.00029
N12 0.00143 -0.00193 0.00009
Se1 0.00000 -0.00026 0.00127
Se2 -0.00003 0.00072 -0.04425
Se3 0.00001 0.00007 -0.00017
Yb1 -0.00025 -0.01756 0.18812
Yb2 0.00013 0.00023 -0.00123
Yb3 0.00011 0.00923 0.02422
Yb4 -0.00005 0.00075 -0.00276
Pb1 0.00008 0.00208 -0.01222
Pb2 0.00003 -0.00032 -0.00986
Pb3 0.00003 -0.00001 -0.00179

Yb2 moved by 0.01500 0.00001 0.00001; energy -112022.976300
N1 -0.00120 0.00152 0.00036
N2 -0.00101 -0.00116 -0.00020
N3 0.05360 -0.00025 -0.00266
N4 0.00040 0.00037 0.00007
N5 -0.00255 0.00360 -0.00001
N6 -0.00238 -0.00333 0.00007
N7 0.00234 0.00322 -0.00001
N8 0.00251 -0.00356 -0.00003
N9 0.02434 -0.00035 -0.00034
N10 0.00005 -0.00021 0.00009
N11 0.00097 0.00122 -0.00007
N12 0.00117 -0.00160 -0.00017
Se1 -0.00118 -0.00020 0.00047
Se2 -0.00006 -0.00008 -0.00012
Se3 0.00035 0.00004 0.00025
Yb1 -0.00013 -0.00035 0.00005
Yb2 -0.13209 0.00020 0.00238
Yb3 -0.00003 0.00051 -0.00005
Yb4 0.06099 0.00069 -0.00019
Pb1 0.00006 0.00015 -0.00023
Pb2 -0.00205 -0.00030 0.00038
Pb3 -0.00410 -0.00009 -0.00004

Yb2 moved by -0.01500 -0.00001 -0.00001; energy -112022.976294
N1 -0.00121 0.00146 0.00007
N2 -0.00101 -0.00117 -0.00020
N3 -0.05372 -0.00031 -0.00273
N4 -0.00036 0.00036 0.00007
N5 -0.00255 0.00360 -0.00001
N6 -0.00238 -0.00333 0.00007
N7 0.00234 0.00322 0.00000
N8 0.00251 -0.00356 -0.00003
N9 -0.02417 -0.00055 -0.00036
N10 -0.00016 -0.00021 0.00010
N11 0.00097 0.00122 -0.00007
N12 0.00110 -0.00157 0.00018
Se1 0.00091 -0.00029 0.00044
Se2 -0.00007 -0.00008 -0.00012
Se3 -0.00038 0.00004 0.00023
Yb1 0.00007 -0.00035 0.00005
Yb2 0.13270 0.00048 0.00258
Yb3 0.00022 0.00051 -0.00004
Yb4 -0.06109 0.00064 -0.00029
Pb1 0.00008 0.00015 -0.00022
Pb2 0.00205 -0.00030 0.00039
Pb3 0.00416 0.00005 -0.00009

Yb2 moved by -0.00001 0.01500 0.00001; energy -112022.975871
N1 -0.00118 0.00157 0.00022
N2 -0.00102 -0.00117 -0.00020
N3 -0.00003 0.03451 0.00084
N4 0.00000 0.00043 -0.00001
N5 -0.00255 0.00360 -0.00001
N6 -0.00238 -0.00333 0.00007
N7 0.00234 0.00322 0.00000
N8 0.00251 -0.00356 -0.00003
N9 0.00011 0.03281 0.00139
N10 -0.00005 -0.00020 0.00005
N11 0.00098 0.00123 -0.00007
N12 0.00115 -0.00152 0.00002
Se1 0.00001 0.00288 0.00025
Se2 -0.00007 -0.00009 -0.00013
Se3 0.00001 0.00028 0.00024
Yb1 -0.00003 -0.00038 0.00010
Yb2 0.00012 -0.18930 -0.00344
Yb3 0.00010 0.00052 0.00000
Yb4 -0.00009 0.09610 -0.00089
Pb1 0.00007 0.00016 -0.00019
Pb2 0.00003 -0.00065 0.00057
Pb3 0.00000 0.02289 0.00123

Yb2 moved by 0.00001 -0.01500 -0.00001; energy -112022.975861
N1 -0.00122 0.00140 0.00022
N2 -0.00101 -0.00117 -0.00020
N3 -0.00010 -0.03513 -0.00133
N4 0.00000 0.00030 0.00005
N5 -0.00255 0.00360 -0.00001
N6 -0.00237 -0.00333 0.00006
N7 0.00234 0.00322 -0.00001
N8 0.00251 -0.00356 -0.00003
N9 0.00009 -0.03425 -0.00210
N10 -0.00005 -0.00022 0.00011
N11 0.00098 0.00122 -0.00007
N12 0.00112 -0.00165 0.00001
Se1 0.00002 -0.00341 -0.00025
Se2 -0.00007 -0.00007 -0.00012
Se3 0.00001 -0.00019 0.00029
Yb1 -0.00003 -0.00033 0.00006
Yb2 0.00015 0.19044 0.00433
Yb3 0.00010 0.00050 -0.00006
Yb4 -0.00002 -0.09465 -0.00096
Pb1 0.00007 0.00014 -0.00022
Pb2 0.00002 0.00006 0.00029
Pb3 0.00005 -0.02291 -0.00007

Yb2 moved by -0.00002 -0.00132 0.01494; energy -112022.975811
N1 -0.00110 0.00141 0.00038
N2 -0.00125 -0.00144 -0.00025
N3 -0.00023 -0.00192 0.08042
N4 0.00000 0.00039 -0.00130
N5 -0.00256 0.00361 -0.00001
N6 -0.00238 -0.00333 0.00007
N7 0.00234 0.00322 0.00000
N8 0.00251 -0.00357 -0.00003
N9 0.00003 -0.00410 0.06300
N10 -0.00005 -0.00019 -0.00167
N11 0.00121 0.00150 -0.00010
N12 0.00101 -0.00151 0.00030
Se1 0.00001 0.00002 0.04065
Se2 -0.00006 -0.00008 -0.00124
Se3 0.00001 -0.00012 0.00024
Yb1 -0.00003 -0.00038 0.00121
Yb2 0.00041 0.01305 -0.19686
Yb3 0.00010 0.00053 0.00066
Yb4 -0.00008 -0.00710 -0.01061
Pb1 0.00007 0.00014 0.00151
Pb2 0.00002 -0.00029 0.01181
Pb3 0.00003 0.00019 0.01183

Yb2 moved by 0.00002 0.00132 -0.01494; energy -112022.975820
N1 -0.00133 0.00159 0.00005
N2 -0.00078 -0.00089 -0.00015
N3 0.00010 0.00120 -0.08252
N4 0.00000 0.00034 0.00139
N5 -0.00254 0.00359 -0.00001
N6 -0.00237 -0.00334 0.00006
N7 0.00234 0.00322 -0.00001
N8 0.00250 -0.00356 -0.00003
N9 0.00016 0.00337 -0.06295
N10 -0.00005 -0.00023 0.00182
N11 0.00074 0.00095 -0.00003
N12 0.00129 -0.00169 -0.00028
Se1 0.00001 -0.00036 -0.03891
Se2 -0.00007 -0.00008 0.00102
Se3 0.00001 0.00021 0.00015
Yb1 -0.00003 -0.00034 -0.00106
Yb2 -0.00015 -0.01286 0.19545
Yb3 0.00010 0.00050 -0.00065
Yb4 -0.00003 0.00887 0.01109
Pb1 0.00007 0.00016 -0.00194
Pb2 0.00003 -0.00031 -0.01125
Pb3 0.00002 -0.00035 -0.01124

Yb3 moved by 0.01500 0.00001 0.00001; energy -112022.976194
N1 -0.00121 0.00149 0.00022
N2 -0.00100 -0.00117 -0.00022
N3 0.00033 -0.00029 -0.00027
N4 0.02663 0.00041 -0.00015
N5 -0.00255 0.00360 -0.00001
N6 -0.00238 -0.00333 0.00007
N7 0.00234 0.00322 -0.00001
N8 0.00251 -0.00356 -0.00003
N9 0.00104 -0.00044 -0.00014
N10 0.05334 -0.00018 -0.00231
N11 0.00098 0.00121 -0.00005
N12 0.00114 -0.00159 0.00001
Se1 0.00004 -0.00026 0.00011
Se2 -0.00147 -0.00006 -0.00014
Se3 0.00489 0.00003 0.00070
Yb1 0.06287 -0.00034 -0.00002
Yb2 0.00001 0.00025 -0.00011
Yb3 -0.14613 0.00041 0.00250
Yb4 -0.00206 0.00074 -0.00013
Pb1 0.00316 0.00015 -0.00031
Pb2 -0.00245 -0.00028 0.00015
Pb3 0.00000 0.00000 0.00014

Yb3 moved by -0.01500 -0.00001 -0.00001; energy -112022.976191
N1 -0.00121 0.00149 0.00022
N2 -0.00102 -0.00116 -0.00018
N3 -0.00046 -0.00029 -0.00028
N4 -0.02663 0.00037 -0.00019
N5 -0.00255 0.00360 -0.00001
N6 -0.00238 -0.00333 0.00007
N7 0.00234 0.00322 -0.00001
N8 0.00251 -0.00356 -0.00003
N9 -0.00085 -0.00044 -0.00015
N10 -0.05345 -0.00024 -0.00240
N11 0.00096 0.00123 -0.00008
N12 0.00114 -0.00159 0.00001
Se1 -0.00002 -0.00026 0.00011
Se2 0.00134 -0.00009 -0.00014
Se3 -0.00487 0.00003 0.00070
Yb1 -0.06292 -0.00041 -0.00011
Yb2 0.00026 0.00025 -0.00010
Yb3 0.14633 0.00060 0.00274
Yb4 0.00195 0.00074 -0.00012
Pb1 -0.00302 0.00014 -0.00032
Pb2 0.00250 -0.00029 0.00016
Pb3 0.00005 0.00000 0.00014

Yb3 moved by -0.00001 0.01500 0.00001; energy -112022.976101
N1 -0.00120 0.00148 0.00021
N2 -0.00101 -0.00117 -0.00021
N3 -0.00007 -0.00067 -0.00039
N4 -0.00001 0.01857 0.00057
N5 -0.00255 0.00360 -0.00001
N6 -0.00238 -0.00333 0.00007
N7 0.00234 0.00322 0.00000
N8 0.00251 -0.00356 -0.00003
N9 0.00010 -0.00033 -0.00018
N10 -0.00004 0.02803 0.00034
N11 0.00098 0.00123 -0.00006
N12 0.00113 -0.00158 0.00001
Se1 0.00001 -0.00027 0.00008
Se2 -0.00006 -0.00356 0.00003
Se3 0.00001 -0.00165 -0.00013
Yb1 -0.00007 0.10189 -0.00072
Yb2 0.00013 0.00026 -0.00005
Yb3 0.00014 -0.15910 -0.00054
Yb4 -0.00006 0.00096 -0.00016
Pb1 0.00008 0.00111 0.00034
Pb2 0.00002 0.01488 0.00064
Pb3 0.00003 0.00001 0.00019

Yb3 moved by 0.00001 -0.01500 -0.00001; energy -112022.976089
N1 -0.00121 0.00149 0.00022
N2 -0.00101 -0.00116 -0.00020
N3 -0.00006 0.00009 -0.00027
N4 0.00001 -0.01734 -0.00027
N5 -0.00255 0.00360 -0.00001
N6 -0.00238 -0.00333 0.00007
N7 0.00234 0.00322 -0.00001
N8 0.00251 -0.00356 -0.00003
N9 0.00010 -0.00055 -0.00014
N10 -0.00006 -0.02838 -0.00035
N11 0.00097 0.00122 -0.00007
N12 0.00114 -0.00159 0.00001
Se1 0.00001 -0.00025 0.00011
Se2 -0.00007 0.00341 -0.00005
Se3 0.00001 0.00176 0.00029
Yb1 0.00002 -0.10267 -0.00091
Yb2 0.00013 0.00024 -0.00009
Yb3 0.00005 0.15958 0.00138
Yb4 -0.00006 0.00051 -0.00008
Pb1 0.00006 -0.00080 -0.00043
Pb2 0.00003 -0.01547 0.00070
Pb3 0.00003 -0.00002 0.00013

Yb3 moved by -0.00002 -0.00132 0.01494; energy -112022.975911
N1 -0.00090 0.00111 0.00018
N2 -0.00116 -0.00139 -0.00028
N3 -0.00007 -0.00036 -0.00076
N4 -0.00007 -0.00086 0.06161
N5 -0.00256 0.00360 -0.00001
N6 -0.00236 -0.00331 0.00007
N7 0.00233 0.00320 0.00000
N8 0.00251 -0.00357 -0.00003
N9 0.00010 -0.00045 -0.00302
N10 -0.00014 -0.00268 0.08361
N11 0.00112 0.00145 -0.00012
N12 0.00083 -0.00122 -0.00008
Se1 0.00002 -0.00024 -0.00108
Se2 -0.00006 0.00034 0.00147
Se3 -0.00002 0.00045 0.03994
Yb1 -0.00003 -0.00909 -0.02415
Yb2 0.00013 0.00028 0.00054
Yb3 0.00032 0.01361 -0.18344
Yb4 -0.00006 0.00084 0.00505
Pb1 0.00006 -0.00004 0.01125
Pb2 0.00002 -0.00167 0.00693
Pb3 0.00002 -0.00002 0.00232

Yb3 moved by 0.00002 0.00132 -0.01494; energy -112022.975918
N1 -0.00152 0.00187 0.00025
N2 -0.00087 -0.00095 -0.00013
N3 -0.00007 -0.00021 0.00022
N4 0.00006 0.00159 -0.06123
N5 -0.00254 0.00360 -0.00001
N6 -0.00239 -0.00335 0.00006
N7 0.00235 0.00323 -0.00001
N8 0.00250 -0.00356 -0.00003
N9 0.00009 -0.00044 0.00274
N10 0.00005 0.00216 -0.08522
N11 0.00084 0.00100 -0.00001
N12 0.00145 -0.00197 0.00010
Se1 0.00000 -0.00028 0.00129
Se2 -0.00007 -0.00054 -0.00166
Se3 0.00005 -0.00031 -0.03794
Yb1 -0.00002 0.00865 0.02512
Yb2 0.00013 0.00022 -0.00078
Yb3 -0.00013 -0.01268 0.18233
Yb4 -0.00005 0.00064 -0.00530
Pb1 0.00008 0.00033 -0.01180
Pb2 0.00003 0.00098 -0.00595
Pb3 0.00003 0.00002 -0.00204

Yb4 moved by 0.01500 0.00001 0.00001; energy -112022.975856
N1 -0.00119 0.00149 0.00022
N2 -0.00101 -0.00116 -0.00020
N3 0.03029 -0.00025 0.00002
N4 0.00073 0.00036 0.00007
N5 -0.00254 0.00359 -0.00001
N6 -0.00237 -0.00333 0.00007
N7 0.00234 0.00321 -0.00001
N8 0.00250 -0.00355 -0.00003
N9 0.08653 -0.00036 0.00274
N10 0.00094 -0.00021 0.00005
N11 0.00097 0.00122 -0.00007
N12 0.00115 -0.00159 0.00000
Se1 -0.00155 -0.00026 0.00011
Se2 0.00003 -0.00008 -0.00012
Se3 0.00646 0.00002 0.00017
Yb1 -0.00018 -0.00035 0.00008
Yb2 0.06121 0.00032 0.00019
Yb3 -0.00192 0.00050 -0.00001
Yb4 -0.19105 0.00058 -0.00358
Pb1 0.00006 0.00015 -0.00020
Pb2 0.00511 -0.00028 0.00024
Pb3 0.00356 -0.00001 0.00025

Yb4 moved by -0.01500 -0.00001 -0.00001; energy -112022.975858
N1 -0.00121 0.00148 0.00021
N2 -0.00101 -0.00116 -0.00020
N3 -0.03043 -0.00025 -0.00002
N4 -0.00073 0.00036 0.00007
N5 -0.00254 0.00359 -0.00001
N6 -0.00237 -0.00333 0.00007
N7 0.00234 0.00321 -0.00001
N8 0.00250 -0.00355 -0.00003
N9 -0.08634 -0.00043 0.00258
N10 -0.00105 -0.00021 0.00004
N11 0.00097 0.00122 -0.00006
N12 0.00112 -0.00159 0.00002
Se1 0.00157 -0.00025 0.00011
Se2 -0.00016 -0.00008 -0.00012
Se3 -0.00643 0.00002 0.00017
Yb1 0.00013 -0.00035 0.00009
Yb2 -0.06093 0.00025 0.00010
Yb3 0.00211 0.00051 0.00000
Yb4 0.19095 0.00072 -0.00327
Pb1 0.00008 0.00015 -0.00020
Pb2 -0.00506 -0.00029 0.00024
Pb3 -0.00351 0.00000 0.00024

Yb4 moved by -0.00001 0.01500 0.00001; energy -112022.976278
N1 -0.00120 0.00148 0.00022
N2 -0.00101 -0.00116 -0.00020
N3 -0.00007 0.01014 0.00105
N4 0.00000 0.00066 0.00034
N5 -0.00255 0.00360 -0.00001
N6 -0.00238 -0.00333 0.00007
N7 0.00234 0.00322 -0.00001
N8 0.00251 -0.00356 -0.00003
N9 0.00007 0.02936 0.00026
N10 -0.00005 -0.00018 0.00007
N11 0.00097 0.00122 -0.00006
N12 0.00113 -0.00159 0.00001
Se1 0.00001 -0.00288 0.00033
Se2 -0.00007 -0.00003 -0.00009
Se3 0.00001 -0.00319 0.00040
Yb1 -0.00003 -0.00033 0.00005
Yb2 0.00010 0.09566 0.00111
Yb3 0.00010 0.00073 0.00012
Yb4 0.00002 -0.13577 -0.00324
Pb1 0.00007 0.00007 -0.00024
Pb2 0.00002 0.00562 -0.00015
Pb3 0.00002 0.00026 0.00002

Yb4 moved by 0.00001 -0.01500 -0.00001; energy -112022.976259
N1 -0.00121 0.00150 0.00021
N2 -0.00101 -0.00117 -0.00020
N3 -0.00006 -0.01011 -0.00145
N4 0.00000 0.00008 -0.00005
N5 -0.00255 0.00360 -0.00001
N6 -0.00238 -0.00333 0.00007
N7 0.00234 0.00322 -0.00001
N8 0.00251 -0.00356 -0.00003
N9 0.00012 -0.03024 -0.00052
N10 -0.00005 -0.00024 0.00009
N11 0.00098 0.00122 -0.00007
N12 0.00114 -0.00159 0.00001
Se1 0.00001 0.00230 -0.00028
Se2 -0.00007 -0.00013 -0.00012
Se3 0.00001 0.00329 0.00025
Yb1 -0.00003 -0.00039 0.00007
Yb2 0.00017 -0.09512 0.00035
Yb3 0.00010 0.00029 -0.00013
Yb4 -0.00013 0.13657 0.00154
Pb1 0.00007 0.00023 -0.00020
Pb2 0.00003 -0.00621 0.00054
Pb3 0.00003 -0.00022 -0.00007

Yb4 moved by -0.00002 -0.00132 0.01494; energy -112022.975806
N1 -0.00102 0.00127 0.00021
N2 -0.00129 -0.00149 -0.00025
N3 -0.00013 -0.00202 0.05563
N4 0.00000 0.00048 0.00246
N5 -0.00256 0.00361 -0.00001
N6 -0.00237 -0.00332 0.00007
N7 0.00233 0.00321 0.00000
N8 0.00252 -0.00357 -0.00003
N9 -0.00001 -0.00079 0.08981
N10 -0.00005 -0.00022 -0.00353
N11 0.00125 0.00155 -0.00010
N12 0.00095 -0.00137 -0.00004
Se1 0.00002 0.00116 0.00191
Se2 -0.00006 -0.00011 -0.00119
Se3 -0.00003 0.00027 0.05031
Yb1 -0.00003 -0.00040 0.00272
Yb2 0.00011 -0.00822 -0.01140
Yb3 0.00009 0.00045 0.00512
Yb4 0.00019 0.01056 -0.19702
Pb1 0.00007 0.00017 0.00206
Pb2 0.00003 -0.00089 -0.00888
Pb3 0.00002 -0.00033 0.01216

Yb4 moved by 0.00002 0.00132 -0.01494; energy -112022.975798
N1 -0.00139 0.00171 0.00023
N2 -0.00074 -0.00085 -0.00015
N3 0.00000 0.00135 -0.05649
N4 0.00000 0.00023 -0.00237
N5 -0.00254 0.00359 -0.00001
N6 -0.00239 -0.00335 0.00006
N7 0.00235 0.00323 -0.00001
N8 0.00250 -0.00355 -0.00003
N9 0.00020 0.00005 -0.08844
N10 -0.00005 -0.00020 0.00363
N11 0.00071 0.00091 -0.00003
N12 0.00133 -0.00181 0.00006
Se1 0.00001 -0.00163 -0.00175
Se2 -0.00007 -0.00005 0.00095
Se3 0.00006 -0.00024 -0.05308
Yb1 -0.00002 -0.00031 -0.00258
Yb2 0.00015 0.00842 0.01035
Yb3 0.00010 0.00057 -0.00520
Yb4 -0.00030 -0.00887 0.19947
Pb1 0.00007 0.00013 -0.00246
Pb2 0.00002 0.00032 0.00966
Pb3 0.00003 0.00034 -0.01180

Pb1 moved by 0.01500 0.00001 0.00001; energy -112022.977122
N1 -0.00121 0.00149 0.00022
N2 -0.00044 -0.00117 -0.00014
N3 -0.00006 -0.00029 -0.00028
N4 -0.00031 0.00037 0.00001
N5 -0.00255 0.00360 -0.00001
N6 -0.00238 -0.00333 0.00007
N7 0.00234 0.00322 -0.00001
N8 0.00251 -0.00356 -0.00003
N9 0.00012 -0.00044 -0.00016
N10 0.00780 -0.00026 0.00009
N11 0.00159 0.00131 -0.00015
N12 0.00114 -0.00159 0.00001
Se1 0.00001 -0.00026 0.00011
Se2 0.01452 -0.00014 0.00000
Se3 -0.00036 0.00004 0.00024
Yb1 -0.00362 -0.00035 0.00001
Yb2 0.00012 0.00026 -0.00011
Yb3 0.00309 0.00054 0.00003
Yb4 -0.00008 0.00073 -0.00011
Pb1 -0.02239 0.00014 -0.00029
Pb2 0.00012 -0.00030 0.00035
Pb3 0.00002 0.00000 0.00015

Pb1 moved by -0.01500 -0.00001 -0.00001; energy -112022.977120
N1 -0.00121 0.00149 0.00022
N2 -0.00159 -0.00118 -0.00029
N3 -0.00007 -0.00029 -0.00028
N4 0.00030 0.00036 0.00002
N5 -0.00255 0.00360 -0.00001
N6 -0.00238 -0.00333 0.00007
N7 0.00234 0.00322 -0.00001
N8 0.00251 -0.00356 -0.00003
N9 0.00007 -0.00044 -0.00016
N10 -0.00790 -0.00017 0.00004
N11 0.00037 0.00115 -0.00001
N12 0.00114 -0.00159 0.00001
Se1 0.00001 -0.00026 0.00011
Se2 -0.01465 -0.00009 -0.00001
Se3 0.00039 0.00004 0.00024
Yb1 0.00356 -0.00038 0.00002
Yb2 0.00014 0.00026 -0.00011
Yb3 -0.00290 0.00052 0.00002
Yb4 -0.00004 0.00073 -0.00011
Pb1 0.02252 0.00023 -0.00022
Pb2 -0.00007 -0.00030 0.00035
Pb3 0.00003 0.00000 0.00015

Pb1 moved by -0.00001 0.01500 0.00001; energy -112022.977071
N1 -0.00121 0.00149 0.00022
N2 -0.00107 -0.00140 -0.00051
N3 -0.00006 -0.00042 -0.00028
N4 -0.00003 0.00027 0.00004
N5 -0.00255 0.00360 -0.00002
N6 -0.00238 -0.00333 0.00007
N7 0.00234 0.00322 -0.00001
N8 0.00250 -0.00356 -0.00002
N9 0.00010 -0.00045 -0.00016
N10 -0.00007 0.00990 -0.00034
N11 0.00105 0.00104 0.00019
N12 0.00114 -0.00159 0.00001
Se1 0.00001 -0.00026 0.00012
Se2 -0.00005 -0.00061 -0.00012
Se3 0.00001 -0.00047 0.00023
Yb1 0.00002 0.01958 0.00061
Yb2 0.00013 0.00027 -0.00012
Yb3 0.00010 0.00149 -0.00016
Yb4 -0.00006 0.00065 -0.00009
Pb1 0.00005 -0.02930 -0.00018
Pb2 0.00003 -0.00011 0.00036
Pb3 0.00003 0.00000 0.00015

Pb1 moved by 0.00001 -0.01500 -0.00001; energy -112022.977065
N1 -0.00120 0.00148 0.00021
N2 -0.00093 -0.00092 0.00011
N3 -0.00006 -0.00017 -0.00029
N4 0.00003 0.00046 -0.00015
N5 -0.00255 0.00360 0.00000
N6 -0.00237 -0.00333 0.00007
N7 0.00234 0.00322 0.00000
N8 0.00251 -0.00357 -0.00004
N9 0.00009 -0.00044 -0.00017
N10 -0.00003 -0.01036 0.00077
N11 0.00088 0.00140 -0.00031
N12 0.00114 -0.00159 0.00001
Se1 0.00001 -0.00026 0.00010
Se2 -0.00008 0.00025 -0.00015
Se3 0.00001 0.00054 0.00028
Yb1 -0.00007 -0.02030 0.00081
Yb2 0.00013 0.00026 -0.00011
Yb3 0.00009 -0.00043 0.00000
Yb4 -0.00006 0.00082 -0.00012
Pb1 0.00009 0.02983 -0.00154
Pb2 0.00002 -0.00048 0.00036
Pb3 0.00003 0.00000 0.00016

Pb1 moved by -0.00002 -0.00132 0.01494; energy -112022.976465
N1 -0.00089 0.00110 0.00018
N2 0.00223 0.00145 0.00168
N3 -0.00006 -0.00027 -0.00260
N4 0.00000 -0.00002 0.00159
N5 -0.00254 0.00355 -0.00007
N6 -0.00235 -0.00330 0.00006
N7 0.00232 0.00319 -0.00001
N8 0.00249 -0.00352 -0.00009
N9 0.00010 -0.00043 -0.00269
N10 -0.00011 -0.00178 0.06255
N11 -0.00226 -0.00140 0.00170
N12 0.00082 -0.00121 -0.00008
Se1 0.00002 -0.00026 -0.00114
Se2 -0.00008 -0.00025 0.01891
Se3 0.00001 0.00011 -0.00209
Yb1 -0.00004 -0.00210 0.01196
Yb2 0.00013 0.00028 0.00162
Yb3 0.00009 0.00084 0.01167
Yb4 -0.00006 0.00072 0.00216
Pb1 0.00016 0.00362 -0.11076
Pb2 0.00002 -0.00032 0.00310
Pb3 0.00002 0.00000 0.00237

Pb1 moved by 0.00002 0.00132 -0.01494; energy -112022.976500
N1 -0.00153 0.00188 0.00025
N2 -0.00437 -0.00389 -0.00216
N3 -0.00007 -0.00031 0.00204
N4 0.00000 0.00074 -0.00146
N5 -0.00256 0.00365 0.00005
N6 -0.00240 -0.00336 0.00007
N7 0.00236 0.00324 0.00000
N8 0.00252 -0.00361 0.00003
N9 0.00009 -0.00046 0.00236
N10 0.00000 0.00131 -0.05710
N11 0.00433 0.00396 -0.00190
N12 0.00146 -0.00198 0.00010
Se1 0.00000 -0.00026 0.00136
Se2 -0.00005 0.00004 -0.01907
Se3 0.00001 -0.00003 0.00254
Yb1 -0.00002 0.00122 -0.01175
Yb2 0.00013 0.00025 -0.00183
Yb3 0.00011 0.00023 -0.01152
Yb4 -0.00005 0.00074 -0.00235
Pb1 -0.00001 -0.00309 0.10478
Pb2 0.00003 -0.00027 -0.00239
Pb3 0.00003 0.00000 -0.00206

Pb2 moved by 0.01500 0.00001 0.00001; energy -112022.977137
N1 -0.00121 0.00148 0.00021
N2 -0.00101 -0.00117 -0.00021
N3 -0.00184 -0.00030 -0.00031
N4 0.00734 0.00037 -0.00003
N5 -0.00255 0.00360 -0.00001
N6 -0.00238 -0.00333 0.00007
N7 0.00234 0.00322 -0.00001
N8 0.00251 -0.00356 -0.00003
N9 -0.00042 -0.00045 -0.00016
N10 -0.00014 -0.00021 0.00014
N11 0.00098 0.00122 -0.00006
N12 0.00114 -0.00159 0.00001
Se1 0.00014 -0.00026 0.00011
Se2 -0.00036 -0.00007 -0.00013
Se3 0.01291 0.00005 0.00015
Yb1 0.00199 -0.00036 0.00001
Yb2 -0.00186 0.00027 -0.00013
Yb3 -0.00237 0.00053 -0.00006
Yb4 0.00505 0.00073 -0.00005
Pb1 0.00016 0.00015 -0.00021
Pb2 -0.02041 -0.00031 0.00054
Pb3 0.00001 0.00000 0.00016

Pb2 moved by -0.01500 -0.00001 -0.00001; energy -112022.977136
N1 -0.00120 0.00149 0.00022
N2 -0.00102 -0.00117 -0.00020
N3 0.00171 -0.00029 -0.00030
N4 -0.00734 0.00036 -0.00004
N5 -0.00255 0.00360 -0.00001
N6 -0.00238 -0.00333 0.00007
N7 0.00234 0.00322 -0.00001
N8 0.00251 -0.00356 -0.00003
N9 0.00061 -0.00044 -0.00016
N10 0.00004 -0.00021 0.00014
N11 0.00098 0.00122 -0.00007
N12 0.00114 -0.00159 0.00001
Se1 -0.00011 -0.00026 0.00011
Se2 0.00023 -0.00008 -0.00013
Se3 -0.01288 0.00003 0.00012
Yb1 -0.00204 -0.00037 0.00000
Yb2 0.00212 0.00027 -0.00012
Yb3 0.00257 0.00053 -0.00006
Yb4 -0.00516 0.00073 -0.00006
Pb1 -0.00002 0.00015 -0.00022
Pb2 0.02046 -0.00028 0.00058
Pb3 0.00004 0.00000 0.00016

Pb2 moved by -0.00001 0.01500 0.00001; energy -112022.976852
N1 -0.00121 0.00149 0.00022
N2 -0.00101 -0.00117 -0.00020
N3 -0.00006 0.00429 -0.00027
N4 -0.00001 0.00913 0.00016
N5 -0.00255 0.00360 -0.00001
N6 -0.00238 -0.00333 0.00007
N7 0.00234 0.00322 -0.00001
N8 0.00251 -0.00356 -0.00003
N9 0.00010 -0.00032 -0.00018
N10 -0.00005 -0.00024 0.00016
N11 0.00098 0.00121 -0.00007
N12 0.00114 -0.00159 0.00001
Se1 0.00001 -0.00038 0.00017
Se2 -0.00007 -0.00063 -0.00013
Se3 0.00000 0.02387 0.00001
Yb1 -0.00003 0.00003 0.00014
Yb2 0.00013 -0.00009 -0.00020
Yb3 0.00010 0.01572 -0.00046
Yb4 -0.00006 0.00667 0.00007
Pb1 0.00007 0.00033 -0.00024
Pb2 0.00005 -0.05810 0.00064
Pb3 0.00003 -0.00013 0.00014

Pb2 moved by 0.00001 -0.01500 -0.00001; energy -112022.976860
N1 -0.00121 0.00149 0.00022
N2 -0.00101 -0.00116 -0.00021
N3 -0.00006 -0.00489 -0.00016
N4 0.00000 -0.00840 -0.00019
N5 -0.00255 0.00360 -0.00001
N6 -0.00238 -0.00333 0.00007
N7 0.00234 0.00322 -0.00001
N8 0.00251 -0.00356 -0.00003
N9 0.00010 -0.00058 -0.00023
N10 -0.00005 -0.00019 0.00016
N11 0.00098 0.00123 -0.00006
N12 0.00114 -0.00159 0.00001
Se1 0.00001 -0.00013 0.00010
Se2 -0.00006 0.00048 -0.00011
Se3 0.00003 -0.02379 -0.00001
Yb1 -0.00003 -0.00076 0.00003
Yb2 0.00013 0.00063 -0.00016
Yb3 0.00010 -0.01466 -0.00048
Yb4 -0.00006 -0.00519 0.00027
Pb1 0.00007 -0.00004 -0.00023
Pb2 0.00000 0.05751 0.00087
Pb3 0.00003 0.00012 0.00017

Pb2 moved by -0.00002 -0.00132 0.01494; energy -112022.976745
N1 -0.00086 0.00106 0.00017
N2 -0.00138 -0.00157 -0.00026
N3 -0.00006 -0.00084 0.00209
N4 -0.00002 0.00004 0.02544
N5 -0.00256 0.00361 -0.00001
N6 -0.00236 -0.00331 0.00007
N7 0.00232 0.00320 0.00000
N8 0.00252 -0.00357 -0.00003
N9 0.00010 -0.00041 -0.00191
N10 -0.00005 0.00006 0.00098
N11 0.00134 0.00163 -0.00010
N12 0.00078 -0.00117 -0.00010
Se1 0.00002 -0.00034 -0.00174
Se2 -0.00006 -0.00006 -0.00237
Se3 -0.00001 -0.00192 0.02692
Yb1 -0.00004 -0.00078 0.01018
Yb2 0.00012 0.00046 0.01156
Yb3 0.00009 -0.00081 0.00635
Yb4 -0.00005 -0.00018 -0.00946
Pb1 0.00007 0.00013 0.00252
Pb2 0.00009 0.00466 -0.07241
Pb3 0.00002 0.00009 0.00211

Pb2 moved by 0.00002 0.00132 -0.01494; energy -112022.976721
N1 -0.00156 0.00192 0.00026
N2 -0.00065 -0.00077 -0.00014
N3 -0.00007 0.00022 -0.00219
N4 0.00002 0.00068 -0.02834
N5 -0.00254 0.00359 -0.00001
N6 -0.00239 -0.00336 0.00006
N7 0.00236 0.00323 -0.00001
N8 0.00250 -0.00355 -0.00003
N9 0.00009 -0.00048 0.00163
N10 -0.00005 -0.00049 -0.00083
N11 0.00062 0.00082 -0.00003
N12 0.00150 -0.00202 0.00011
Se1 0.00000 -0.00018 0.00196
Se2 -0.00007 -0.00009 0.00217
Se3 0.00004 0.00207 -0.02639
Yb1 -0.00002 0.00006 -0.01026
Yb2 0.00014 0.00007 -0.01155
Yb3 0.00010 0.00197 -0.00648
Yb4 -0.00006 0.00162 0.00913
Pb1 0.00007 0.00017 -0.00297
Pb2 -0.00004 -0.00538 0.07572
Pb3 0.00003 -0.00010 -0.00181

Pb3 moved by 0.01500 0.00001 0.00001; energy -112022.977121
N1 -0.00069 0.00140 0.00013
N2 -0.00101 -0.00117 -0.00020
N3 -0.00080 -0.00030 -0.00024
N4 0.00001 0.00036 0.00005
N5 -0.00255 0.00360 -0.00001
N6 -0.00238 -0.00333 0.00007
N7 0.00234 0.00322 -0.00001
N8 0.00251 -0.00356 -0.00003
N9 0.00791 -0.00042 -0.00013
N10 -0.00003 -0.00021 0.00009
N11 0.00098 0.00122 -0.00007
N12 0.00165 -0.00159 0.00008
Se1 0.01512 -0.00049 0.00004
Se2 -0.00006 -0.00007 -0.00011
Se3 0.00006 0.00004 0.00023
Yb1 -0.00003 -0.00036 0.00006
Yb2 -0.00401 0.00024 -0.00007
Yb3 0.00007 0.00053 -0.00003
Yb4 0.00329 0.00073 -0.00015
Pb1 0.00007 0.00015 -0.00021
Pb2 0.00001 -0.00030 0.00035
Pb3 -0.02244 0.00033 0.00016

Pb3 moved by -0.01500 -0.00001 -0.00001; energy -112022.977121
N1 -0.00173 0.00159 0.00032
N2 -0.00101 -0.00117 -0.00020
N3 0.00067 -0.00029 -0.00024
N4 -0.00002 0.00036 0.00005
N5 -0.00255 0.00360 -0.00001
N6 -0.00237 -0.00333 0.00007
N7 0.00234 0.00322 0.00000
N8 0.00251 -0.00356 -0.00003
N9 -0.00772 -0.00050 -0.00023
N10 -0.00007 -0.00021 0.00009
N11 0.00098 0.00122 -0.00007
N12 0.00063 -0.00161 -0.00004
Se1 -0.01510 -0.00058 0.00004
Se2 -0.00007 -0.00007 -0.00012
Se3 -0.00003 0.00004 0.00023
Yb1 -0.00002 -0.00036 0.00006
Yb2 0.00428 0.00028 -0.00008
Yb3 0.00012 0.00053 -0.00003
Yb4 -0.00340 0.00074 -0.00016
Pb1 0.00007 0.00015 -0.00021
Pb2 0.00004 -0.00030 0.00035
Pb3 0.02249 0.00026 0.00021

Pb3 moved by -0.00001 0.01500 0.00001; energy -112022.977053
N1 -0.00147 0.00135 0.00005
N2 -0.00101 -0.00117 -0.00020
N3 -0.00003 -0.00034 -0.00115
N4 0.00000 0.00032 -0.00003
N5 -0.00255 0.00360 -0.00001
N6 -0.00237 -0.00332 0.00005
N7 0.00233 0.00322 0.00000
N8 0.00251 -0.00356 -0.00003
N9 0.00010 0.01091 0.00234
N10 -0.00005 -0.00021 0.00010
N11 0.00098 0.00122 -0.00007
N12 0.00136 -0.00191 0.00038
Se1 0.00003 -0.00294 -0.00074
Se2 -0.00007 -0.00007 -0.00012
Se3 0.00001 0.00006 0.00034
Yb1 -0.00003 -0.00036 0.00006
Yb2 0.00006 0.02315 0.00149
Yb3 0.00010 0.00054 -0.00005
Yb4 -0.00006 0.00101 -0.00039
Pb1 0.00007 0.00015 -0.00021
Pb2 0.00003 -0.00042 0.00043
Pb3 0.00009 -0.03121 -0.00225

Pb3 moved by 0.00001 -0.01500 -0.00001; energy -112022.977044
N1 -0.00092 0.00162 0.00037
N2 -0.00101 -0.00116 -0.00020
N3 -0.00010 -0.00026 0.00080
N4 0.00000 0.00041 0.00015
N5 -0.00255 0.00360 -0.00001
N6 -0.00239 -0.00334 0.00008
N7 0.00235 0.00322 -0.00001
N8 0.00251 -0.00356 -0.00003
N9 0.00009 -0.01187 -0.00296
N10 -0.00005 -0.00021 0.00008
N11 0.00098 0.00122 -0.00006
N12 0.00089 -0.00126 -0.00035
Se1 0.00000 0.00073 0.00096
Se2 -0.00007 -0.00008 -0.00010
Se3 0.00001 0.00002 0.00010
Yb1 -0.00003 -0.00037 0.00005
Yb2 0.00020 -0.02266 -0.00308
Yb3 0.00010 0.00052 -0.00001
Yb4 -0.00005 0.00048 0.00026
Pb1 0.00007 0.00015 -0.00022
Pb2 0.00002 -0.00017 0.00025
Pb3 -0.00003 0.03300 0.00396

Pb3 moved by -0.00002 -0.00132 0.01494; energy -112022.976627
N1 -0.00444 0.00412 0.00195
N2 -0.00132 -0.00152 -0.00027
N3 -0.00009 0.00012 0.00231
N4 0.00000 0.00034 -0.00250
N5 -0.00257 0.00362 -0.00001
N6 -0.00239 -0.00337 0.00001
N7 0.00235 0.00326 -0.00007
N8 0.00252 -0.00358 -0.00003
N9 0.00005 0.00032 0.04296
N10 -0.00005 -0.00019 -0.00273
N11 0.00128 0.00158 -0.00011
N12 0.00437 -0.00407 0.00179
Se1 0.00000 0.00005 0.01674
Se2 -0.00006 -0.00008 -0.00142
Se3 0.00001 0.00004 -0.00200
Yb1 -0.00003 -0.00039 0.00199
Yb2 0.00015 -0.00107 0.01124
Yb3 0.00009 0.00056 0.00214
Yb4 -0.00006 0.00076 0.01178
Pb1 0.00007 0.00014 0.00199
Pb2 0.00002 -0.00030 0.00230
Pb3 0.00010 -0.00032 -0.08806

Pb3 moved by 0.00002 0.00132 -0.01494; energy -112022.976600
N1 0.00193 -0.00104 -0.00146
N2 -0.00071 -0.00081 -0.00013
N3 -0.00004 -0.00071 -0.00288
N4 0.00000 0.00039 0.00263
N5 -0.00253 0.00358 -0.00001
N6 -0.00237 -0.00330 0.00012
N7 0.00233 0.00318 0.00006
N8 0.00249 -0.00354 -0.00003
N9 0.00014 -0.00121 -0.04762
N10 -0.00005 -0.00023 0.00292
N11 0.00068 0.00087 -0.00002
N12 -0.00199 0.00079 -0.00169
Se1 0.00003 -0.00045 -0.01662
Se2 -0.00007 -0.00007 0.00120
Se3 0.00001 0.00004 0.00248
Yb1 -0.00003 -0.00033 -0.00189
Yb2 0.00011 0.00172 -0.01154
Yb3 0.00010 0.00050 -0.00222
Yb4 -0.00005 0.00070 -0.01225
Pb1 0.00007 0.00016 -0.00243
Pb2 0.00003 -0.00029 -0.00160
Pb3 -0.00005 0.00009 0.09299
```

The force constants are Φ(iα, jβ) = −ΔF(jβ)/Δu(iα), with the forces at rest taken off. In the first cell the force on N1 changes by -1.04546 eV/Å along its shift, so its spring that way is 1.04546/0.015 = 69.697 eV/Å² from this one sense. The two senses are averaged, and symmetry supplies the other atoms.

An exact Φ is symmetric, and each row sums to zero over the atoms, since moving the whole crystal costs nothing. The raw one is asymmetric by 0.0058 eV/Å² in root mean square and 0.088 at most, and its sums miss zero by up to 0.0022. Both faults were taken out. That repair, weighted by the masses and applied to a mode's eigenvector, measures the mode's noise, which is taken as no less than the root-mean-square asymmetry divided by the mode's mean mass, weighted by the squared displacements. For the lowest mode its size is 0.000386 eV/Å²/amu, which is worth 521.47 × √0.000386 = 10.3 cm⁻¹. A mode whose frequency is under its own noise can't be told from zero.

Each site's own block of Φ gives the springs that hold it when all other atoms stand still, and the frequencies at which it would rattle alone:

| Site | Atoms | Principal springs (eV/Å²) | Lone frequencies (cm⁻¹) |
| --- | --- | --- | --- |
| N1 | 1 | 0.24 0.34 148.12 | 68 81 1696 |
| N2 | 1 | 0.25 0.35 148.07 | 70 82 1695 |
| N3 | 1 | 5.84 7.77 9.16 | 337 388 422 |
| N4 | 1 | 6.50 7.80 10.73 | 355 389 456 |
| N5 | 1 | 0.19 0.28 149.91 | 61 74 1706 |
| N6 | 1 | 0.20 0.28 149.91 | 62 74 1706 |
| N7 | 1 | 0.19 0.29 149.91 | 61 74 1706 |
| N8 | 1 | 0.19 0.28 149.91 | 61 74 1706 |
| N9 | 1 | 8.18 9.63 11.12 | 399 432 465 |
| N10 | 1 | 7.54 8.14 12.51 | 383 398 493 |
| N11 | 1 | 0.24 0.34 148.10 | 69 81 1696 |
| N12 | 1 | 0.26 0.36 148.03 | 71 84 1695 |
| Se1 | 1 | 0.93 2.29 4.22 | 57 89 120 |
| Se2 | 1 | 1.40 2.51 4.46 | 69 93 124 |
| Se3 | 1 | 2.50 2.70 8.07 | 93 96 167 |
| Yb1 | 1 | 8.95 11.98 12.56 | 119 137 140 |
| Yb2 | 1 | 8.83 12.55 13.25 | 118 140 144 |
| Yb3 | 1 | 9.75 10.62 12.25 | 124 129 139 |
| Yb4 | 1 | 9.07 12.73 13.29 | 119 141 144 |
| Pb1 | 1 | 1.50 1.97 7.21 | 44 51 97 |
| Pb2 | 1 | 1.36 3.85 4.96 | 42 71 81 |
| Pb3 | 1 | 1.50 2.13 6.09 | 44 53 89 |

### The modes

Dividing Φ by the square roots of the two masses gives the dynamical matrix, whose eigenvalues are the squared frequencies. Three are the crystal's rigid translations, which leaves 63 optical modes. The matrix was first split by the point group's representations, so that each mode has a label however close two frequencies lie. By symmetry the optical modes are 63A, allowed in both Raman and infrared spectra.

For the highest mode the eigenvalue is 21.4059 eV/Å²/amu, and 521.47 × √21.4059 = 2412.7 cm⁻¹. These are transverse frequencies, without the field of a long polar wave. The number of atoms that take part is the inverse of the sum of the squares of their shares of the kinetic energy.

| Mode | cm⁻¹ | THz | Symmetry | Allowed in | Atoms taking part | Kinetic energy and motion |
| --- | --- | --- | --- | --- | --- | --- |
| 1 | 9.0 | 0.27 | A | Raman and infrared | 9.0 | N 93%; shifts N₂ groups |
| 2 | 11.1 | 0.33 | A | Raman and infrared | 9.0 | Yb 43%, Pb 37% |
| 3 | 19.7 | 0.59 | A | Raman and infrared | 8.5 | N 92%; shifts N₂ groups |
| 4 | 21.1 | 0.63 | A | Raman and infrared | 9.0 | Yb 40%, Pb 37% |
| 5 | 23.1 | 0.69 | A | Raman and infrared | 7.9 | N 91%; shifts N₂ groups |
| 6 | 30.1 | 0.90 | A | Raman and infrared | 8.7 | N 91%; shifts N₂ groups |
| 7 | 32.0 | 0.96 | A | Raman and infrared | 6.7 | N 94%; shifts N₂ groups |
| 8 | 36.2 | 1.09 | A | Raman and infrared | 2.8 | Pb 85% |
| 9 | 40.0 | 1.20 | A | Raman and infrared | 8.4 | Pb 41%, Yb 34% |
| 10 | 41.4 | 1.24 | A | Raman and infrared | 9.1 | N 88%; shifts N₂ groups |
| 11 | 43.4 | 1.30 | A | Raman and infrared | 4.8 | Pb 42%, N 30%, Yb 27% |
| 12 | 44.8 | 1.34 | A | Raman and infrared | 9.1 | N 77%; shifts N₂ groups |
| 13 | 49.2 | 1.47 | A | Raman and infrared | 4.4 | Pb 51%, Yb 44% |
| 14 | 50.1 | 1.50 | A | Raman and infrared | 3.0 | Pb 83%, Se 16% |
| 15 | 51.9 | 1.56 | A | Raman and infrared | 1.8 | Se 71%, Pb 24% |
| 16 | 56.7 | 1.70 | A | Raman and infrared | 4.5 | N 99%; turns N₂ groups |
| 17 | 60.8 | 1.82 | A | Raman and infrared | 8.5 | N 61%, Se 26%; shifts N₂ groups |
| 18 | 61.1 | 1.83 | A | Raman and infrared | 4.7 | Se 44%, N 38%, Pb 15% |
| 19 | 63.0 | 1.89 | A | Raman and infrared | 6.5 | N 96%; shifts N₂ groups |
| 20 | 64.6 | 1.94 | A | Raman and infrared | 7.3 | N 98%; shifts N₂ groups |
| 21 | 70.3 | 2.11 | A | Raman and infrared | 4.1 | Yb 48%, Pb 34%, Se 15% |
| 22 | 71.8 | 2.15 | A | Raman and infrared | 7.7 | N 98%; turns N₂ groups |
| 23 | 74.9 | 2.24 | A | Raman and infrared | 7.8 | N 83%, Pb 15%; turns N₂ groups |
| 24 | 76.7 | 2.30 | A | Raman and infrared | 5.1 | Yb 53%, Se 24%, Pb 21% |
| 25 | 77.3 | 2.32 | A | Raman and infrared | 4.0 | Pb 62%, N 30% |
| 26 | 82.8 | 2.48 | A | Raman and infrared | 7.1 | N 87%; shifts N₂ groups |
| 27 | 87.4 | 2.62 | A | Raman and infrared | 8.0 | N 97%; turns N₂ groups |
| 28 | 91.9 | 2.75 | A | Raman and infrared | 2.0 | Se 72%, N 17% |
| 29 | 92.3 | 2.77 | A | Raman and infrared | 6.4 | N 95%; turns N₂ groups |
| 30 | 94.8 | 2.84 | A | Raman and infrared | 4.6 | N 50%, Se 43% |
| 31 | 95.3 | 2.86 | A | Raman and infrared | 5.6 | N 86%; turns N₂ groups |
| 32 | 95.7 | 2.87 | A | Raman and infrared | 8.5 | N 76%, Se 19%; turns N₂ groups |
| 33 | 96.7 | 2.90 | A | Raman and infrared | 6.4 | N 66%, Se 29%; turns N₂ groups |
| 34 | 96.8 | 2.90 | A | Raman and infrared | 8.8 | N 85%; shifts N₂ groups |
| 35 | 98.6 | 2.96 | A | Raman and infrared | 1.3 | Se 90% |
| 36 | 99.0 | 2.97 | A | Raman and infrared | 9.2 | Yb 38%, Se 38% |
| 37 | 100.8 | 3.02 | A | Raman and infrared | 3.5 | Pb 53%, Yb 20% |
| 38 | 102.0 | 3.06 | A | Raman and infrared | 1.8 | Se 68%, Pb 31% |
| 39 | 107.3 | 3.22 | A | Raman and infrared | 5.4 | Pb 39%, Yb 34%, Se 23% |
| 40 | 123.5 | 3.70 | A | Raman and infrared | 3.5 | Yb 69%, Pb 15% |
| 41 | 144.3 | 4.32 | A | Raman and infrared | 2.1 | Yb 99% |
| 42 | 146.9 | 4.40 | A | Raman and infrared | 4.4 | Yb 51%, Se 48% |
| 43 | 147.6 | 4.42 | A | Raman and infrared | 2.1 | Yb 99% |
| 44 | 148.8 | 4.46 | A | Raman and infrared | 4.2 | Yb 55%, Se 44% |
| 45 | 163.4 | 4.90 | A | Raman and infrared | 2.1 | Yb 98% |
| 46 | 168.9 | 5.06 | A | Raman and infrared | 2.0 | Yb 99% |
| 47 | 183.1 | 5.49 | A | Raman and infrared | 1.8 | Se 74%, Yb 24% |
| 48 | 305.2 | 9.15 | A | Raman and infrared | 1.8 | N 94%; stretches Yb–N |
| 49 | 325.3 | 9.75 | A | Raman and infrared | 2.0 | N 96%; stretches Yb–N |
| 50 | 374.7 | 11.23 | A | Raman and infrared | 3.6 | N 95%; stretches Yb–N |
| 51 | 380.9 | 11.42 | A | Raman and infrared | 3.1 | N 95%; stretches Yb–N |
| 52 | 404.2 | 12.12 | A | Raman and infrared | 1.7 | N 98%; stretches Yb–N |
| 53 | 414.9 | 12.44 | A | Raman and infrared | 1.8 | N 100%; stretches Yb–N |
| 54 | 418.4 | 12.54 | A | Raman and infrared | 1.9 | N 100%; stretches Yb–N |
| 55 | 429.8 | 12.89 | A | Raman and infrared | 1.6 | N 100%; stretches Yb–N |
| 56 | 439.1 | 13.16 | A | Raman and infrared | 1.8 | N 98%; stretches Pb–N |
| 57 | 453.7 | 13.60 | A | Raman and infrared | 1.5 | N 98%; stretches Yb–N |
| 58 | 493.5 | 14.79 | A | Raman and infrared | 2.0 | N 95%; stretches Pb–N and Yb–N |
| 59 | 524.9 | 15.74 | A | Raman and infrared | 2.1 | N 95%; stretches Pb–N and Yb–N |
| 60 | 2397.4 | 71.87 | A | Raman and infrared | 3.1 | N 100%; stretches N–N |
| 61 | 2397.5 | 71.87 | A | Raman and infrared | 3.1 | N 100%; stretches N–N |
| 62 | 2411.5 | 72.30 | A | Raman and infrared | 4.0 | N 100%; stretches N–N |
| 63 | 2412.7 | 72.33 | A | Raman and infrared | 4.0 | N 100%; stretches N–N |

The mode at 9 cm⁻¹ (A) can't be told from zero, as the noise in the force constants is worth up to 11 cm⁻¹ there.

The eigenvectors of the lowest and highest modes follow, weighted by mass and of unit length, with one partner of any degenerate set:

| Atom | 9 cm⁻¹ (A) | 11 cm⁻¹ (A) | 20 cm⁻¹ (A) | 2412 cm⁻¹ (A) | 2413 cm⁻¹ (A) |
| --- | --- | --- | --- | --- | --- |
| N1 | -0.042 -0.292 -0.047 | -0.090 0.014 -0.004 | 0.249 -0.168 -0.004 | -0.014 0.015 0.001 | 0.013 -0.014 0.000 |
| N2 | 0.010 -0.336 -0.025 | 0.059 0.017 -0.005 | 0.213 0.150 0.009 | -0.014 -0.015 0.000 | -0.013 -0.014 0.000 |
| N3 | -0.007 0.021 0.000 | -0.107 -0.002 0.000 | -0.033 -0.009 0.000 | 0.000 0.000 0.000 | 0.000 0.000 0.000 |
| N4 | 0.007 0.024 0.000 | 0.081 -0.002 0.000 | -0.020 0.009 0.000 | 0.000 0.000 0.000 | 0.000 0.000 0.000 |
| N5 | -0.011 -0.372 -0.005 | 0.012 0.038 -0.023 | 0.370 0.062 0.059 | 0.284 -0.403 -0.001 | 0.291 -0.414 -0.002 |
| N6 | -0.009 -0.352 0.000 | -0.048 0.036 -0.024 | 0.385 -0.099 -0.046 | 0.291 0.414 -0.007 | -0.284 -0.403 0.006 |
| N7 | -0.005 -0.355 -0.011 | -0.048 0.038 0.024 | 0.384 -0.096 0.043 | -0.291 -0.414 0.006 | 0.284 0.403 -0.006 |
| N8 | -0.008 -0.370 0.002 | 0.012 0.038 0.024 | 0.366 0.060 -0.063 | -0.284 0.403 0.002 | -0.291 0.414 0.001 |
| N9 | -0.007 0.020 0.001 | -0.108 -0.002 0.000 | -0.032 -0.011 0.000 | 0.000 0.000 0.000 | 0.000 0.000 0.000 |
| N10 | 0.007 0.023 0.000 | 0.081 -0.002 0.000 | -0.018 0.011 0.000 | 0.000 0.000 0.000 | 0.000 0.000 0.000 |
| N11 | 0.015 -0.341 0.028 | 0.059 0.017 0.006 | 0.211 0.151 -0.012 | 0.014 0.015 0.000 | 0.013 0.014 0.000 |
| N12 | -0.026 -0.281 0.033 | -0.091 0.013 0.004 | 0.251 -0.166 0.003 | 0.014 -0.015 -0.001 | -0.013 0.014 0.001 |
| Se1 | -0.019 0.006 0.001 | -0.267 -0.002 0.000 | -0.056 -0.050 0.001 | 0.000 0.000 0.000 | 0.000 0.000 0.000 |
| Se2 | 0.017 0.033 -0.001 | 0.198 -0.003 0.000 | -0.021 0.037 0.001 | 0.000 0.000 0.000 | 0.000 0.000 0.000 |
| Se3 | 0.012 0.057 0.001 | 0.136 -0.004 0.000 | -0.060 0.015 0.000 | 0.000 0.000 0.000 | 0.000 0.000 0.000 |
| Yb1 | 0.024 0.088 0.000 | 0.290 -0.007 0.000 | -0.072 0.038 0.000 | 0.000 0.000 0.000 | 0.000 0.000 0.000 |
| Yb2 | -0.025 0.075 0.002 | -0.372 -0.006 0.000 | -0.122 -0.037 0.000 | 0.000 0.000 0.000 | 0.000 0.000 0.000 |
| Yb3 | 0.024 0.088 0.001 | 0.290 -0.007 0.000 | -0.069 0.036 0.000 | 0.000 0.000 0.000 | 0.000 0.000 0.000 |
| Yb4 | -0.023 0.076 0.002 | -0.345 -0.006 0.000 | -0.117 -0.036 0.000 | 0.000 0.000 0.000 | 0.000 0.000 0.000 |
| Pb1 | 0.023 0.120 0.001 | 0.334 -0.008 0.000 | 0.005 0.040 0.000 | 0.000 0.000 0.000 | 0.000 0.000 0.000 |
| Pb2 | 0.021 0.094 0.001 | 0.246 -0.007 0.000 | -0.116 0.021 0.000 | 0.000 0.000 0.000 | 0.000 0.000 0.000 |
| Pb3 | -0.030 0.107 0.000 | -0.447 -0.008 0.000 | -0.060 -0.036 0.000 | 0.000 0.000 0.000 | 0.000 0.000 0.000 |

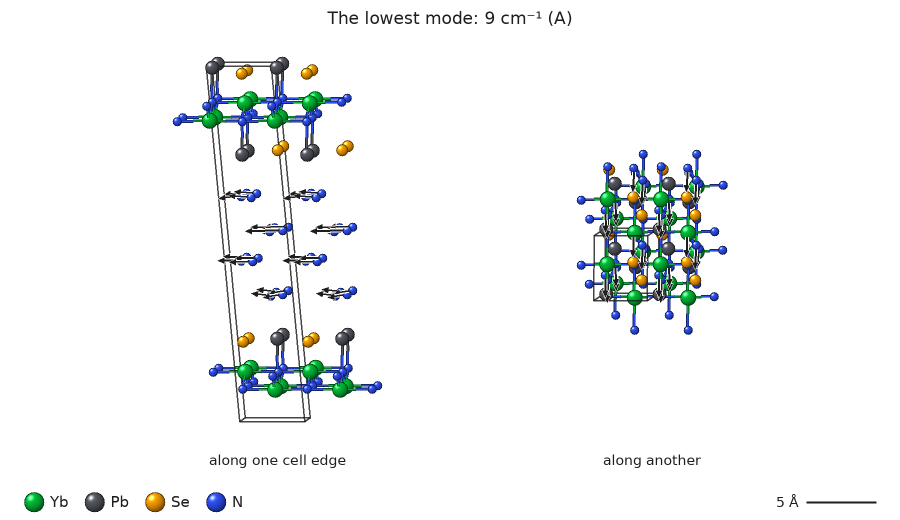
The lowest mode of polymorph S42 of Yb4Pb3Se3N12, at 9 cm⁻¹ (A). Its kinetic energy and motion: N 93%; shifts N₂ groups. The arrows give the atoms' displacements, much enlarged and seen along two edges of the cell. Those under 15% of the largest are left out.

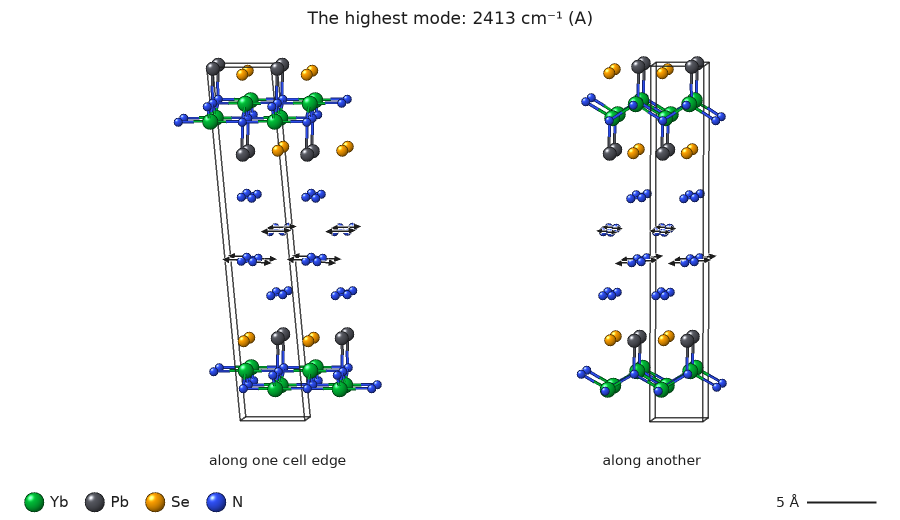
The highest mode of polymorph S42 of Yb4Pb3Se3N12, at 2413 cm⁻¹ (A). Its kinetic energy and motion: N 100%; stretches N–N. The arrows give the atoms' displacements, much enlarged and seen along two edges of the cell. Those under 15% of the largest are left out.

### Convergence and error bars

To test the settings, a mode was frozen in, by 0.03 Å for the atom that moves most, in both senses. The table has its normal coordinate Q in Å √amu, and the returned forces projected on it, in eV/(Å √amu). The frequency is 521.47 times the root of (F₋ − F₊)/2Q.

| Mode | k-mesh | Cutoff (eV) | Q | F₊ | F₋ | cm⁻¹ |
| --- | --- | --- | --- | --- | --- | --- |
| 52 cm⁻¹ (A) | 9×8×2 | 500 | 0.31621 | -0.002525 | 0.003931 | 52.69 |
| 52 cm⁻¹ (A) | 14×11×2 | 500 | 0.31621 | -0.002529 | 0.003938 | 52.73 |
| 52 cm⁻¹ (A) | 9×8×2 | 650 | 0.31621 | -0.002545 | 0.003936 | 52.79 |
| 2413 cm⁻¹ (A) | 9×8×2 | 500 | 0.22182 | -4.914863 | 4.833869 | 2444.50 |
| 2413 cm⁻¹ (A) | 14×11×2 | 500 | 0.22182 | -4.914877 | 4.833879 | 2444.50 |
| 2413 cm⁻¹ (A) | 9×8×2 | 650 | 0.22182 | -4.900288 | 4.820096 | 2440.94 |

So the mode at 52 cm⁻¹ (A) moves by 0.04 for the finer mesh, 0.10 for the higher cutoff, 0.80 for freezing the mode in place of single atoms and 0.46 for the noise in the force constants, which add in quadrature to ±1.0 cm⁻¹.

So the mode at 2413 cm⁻¹ (A) moves by 0.00 for the finer mesh, 3.56 for the higher cutoff, 31.83 for freezing the mode in place of single atoms and 0.36 for the noise in the force constants, which add in quadrature to ±32.1 cm⁻¹.

A frozen mode moves its atoms further than the force constants' step does, so in a stiff bond the change from freezing it is largely that longer step's anharmonicity, and overstates the error.

The error bars are numerical, and rounded up. They leave out the functional's own error, which is usually the larger, and all effects of temperature.

### Against the learned potential

The search kept no frequencies for this cell, so they can't be compared.

```
Our DFT code, r²SCAN+rVV10+U with spin, the search for a lower electronic state: 22 atoms (P1 at rest), 4×4×1 k-points, 500 eV, 5.0 min on one NVIDIA H100 GPU
Our DFT code, r²SCAN+rVV10+U with spin, a relaxation of the cell and the atoms: 22 atoms (P1 at rest), 9×8×2 k-points, 500 eV, 163.6 min on one NVIDIA H100 GPU
Our DFT code, r²SCAN+rVV10+U with spin, the forces and stress at rest: 22 atoms (P1 at rest), 9×8×2 k-points, 500 eV, 35 s on one NVIDIA H100 GPU
Our DFT code, r²SCAN+rVV10+U with spin, the forces of a displaced cell: 22 atoms (P1 at rest), 9×8×2 k-points, 500 eV, 33 s (median of 132 runs) on one NVIDIA H100 GPU
Our DFT code, r²SCAN+rVV10+U with spin, the forces of a frozen mode: 22 atoms (P1 at rest), 9×8×2 k-points, 500 eV, 33 s (median of 4 runs) on one NVIDIA H100 GPU
Our DFT code, r²SCAN+rVV10+U with spin, the forces of a frozen mode: 22 atoms (P1 at rest), 14×11×2 k-points, 500 eV, 62 s (median of 4 runs) on one NVIDIA H100 GPU
Our DFT code, r²SCAN+rVV10+U with spin, the forces of a frozen mode: 22 atoms (P1 at rest), 9×8×2 k-points, 650 eV, 51 s (median of 4 runs) on one NVIDIA H100 GPU
```

### Limits

Only Γ was calculated, so these modes say nothing of distortions that enlarge the cell. They are harmonic, at 0 K.

Further known sources of error: the size of the finite steps or strains.

## Core-level photoemission of Yb4Pb3Se3N12, polymorph S42

A core electron's binding energy is the cost of taking it out, and has two parts. The first is the depth of its level in the ground state, which follows the electrostatic potential at the atom. The second is the energy that the other electrons gain as they screen the hole. The second's change between crystals can outweigh the first's, so both are calculated. What the hole adds to the depth is E(hole) − E(ground) + the level in that supercell + the images' correction, or in a metal less the Fermi level in place of that correction. Softer PAW files move the zero of all levels, so a supercell's level differs from that in the crystal's own cell.

The depths come from the crystal's own cell, in r²SCAN at a cutoff of 500 eV, on the structure that r²SCAN+rVV10 relaxed. They are repeated in LAK, a meta-GGA of another design, for an error bar. A level includes exchange and correlation, and feels the potential over its own shell, so its shifts differ from shell to shell, and from those of the electrostatic potential at the core. The holes are made one at a time in supercells, in the same functional at 450 eV with the atoms held, and with softer PAW files for the atoms that only screen. They are made on sites that are picked to differ in depth and in neighbours, and each other site takes the screening of the one that is most like it in both.

Every energy with a hole holds a constant of that atom's PAW file, so the sums below aren't binding energies, and only their differences between crystals or sites have meaning. Each crystal's energies are counted from its own valence top, or from its Fermi level if it has no gap. A spectrometer counts from the Fermi level, whose place in a gap depends on the sample, so a measurement would shift all of one insulator's lines together, and their spacings are the safer test. Spin–orbit partners, multiplets and satellites aren't calculated.

Polymorph S42 has the space group P1 and 22 atoms in its cell. Taken as metals: Yb4Pb3Se3N12, YbSe, Pb. In these runs Yb's 4f shell is frozen in the core, without spin or empty levels, as Yb³⁺ in S42 and Yb²⁺ in YbSe. Yb in YbSe has another PAW file, so it can't be compared. In S42 that valence is imposed, as the relaxation left Yb between the two, with 0.74 μB. The other ions' valences and the splittings between sites hang on that choice, which ± leaves out. YbSe is taken as a metal, but on this k-mesh has 2.19 eV between its filled and empty levels. Its zero, and any shift between it and another phase, is unsure by about that much, which ± leaves out.

For reference, N2, YbSe and Pb are relaxed in the same way and put through the same calculation. They formed part of the lowest mixture of competing phases at 0 K in the learned potential of the structure search. DFT may favour another mixture, so a sample that split could hold other phases, with other spectra.

### Yb4Pb3Se3N12, polymorph S42

Within 0.02 Å its space group is P1, and its cell of 22 atoms has these vectors in Å, which fix x, y and z: a₁ = (3.9033, 0.0000, 0.0000); a₂ = (-0.0042, 4.6986, 0.0000); a₃ = (-0.0546, -2.2891, 27.1666). Each atom's number in VASP's tables for this cell (a supercell has its own), its site and its fractional coordinates are:

```
  1 N1    0.62617 0.07240 0.36251
  2 N2    0.13252 0.12588 0.63717
  3 N3    0.76446 0.17052 0.09710
  4 N4    0.25113 0.07752 0.90619
  5 N5    0.57328 0.76761 0.54850
  6 N6    0.07369 0.42318 0.45288
  7 N7    0.19793 0.59515 0.43461
  8 N8    0.70504 0.59471 0.56555
  9 N9    0.26597 0.69364 0.13512
 10 N10   0.75138 0.55280 0.85785
 11 N11   0.25917 0.31598 0.65502
 12 N12   0.76226 0.89344 0.34278
 13 Se1   0.77416 0.25465 0.22276
 14 Se2   0.25317 0.01006 0.77846
 15 Se3   0.75258 0.61581 0.98644
 16 Yb1   0.74979 0.05126 0.86021
 17 Yb2   0.26485 0.19183 0.13752
 18 Yb3   0.25127 0.57174 0.90204
 19 Yb4   0.76421 0.67005 0.09230
 20 Pb1   0.75734 0.51230 0.77123
 21 Pb2   0.25205 0.11796 0.99405
 22 Pb3   0.27961 0.73300 0.22423
```

| Site | Atoms in the cell | Neighbours (within 1.2 times either atom's nearest, as they are or scaled by covalent radii, with no atom but hydrogen between; a cation among anions lists only those) |
| --- | --- | --- |
| N1 | 1 | 1 N at 1.10 Å |
| N2 | 1 | 1 N at 1.10 Å |
| N3 | 1 | 4 Yb at 2.24–2.36 Å; 1 Se at 3.42 Å |
| N4 | 1 | 4 Yb at 2.32–2.37 Å; 1 Pb at 2.39 Å; 1 Se at 3.47 Å |
| N5 | 1 | 1 N at 1.10 Å |
| N6 | 1 | 1 N at 1.10 Å |
| N7 | 1 | 1 N at 1.10 Å |
| N8 | 1 | 1 N at 1.10 Å |
| N9 | 1 | 4 Yb at 2.27–2.36 Å; 1 Pb at 2.42 Å |
| N10 | 1 | 4 Yb at 2.29–2.36 Å; 1 Pb at 2.35 Å |
| N11 | 1 | 1 N at 1.10 Å |
| N12 | 1 | 1 N at 1.10 Å |
| Se1 | 1 | 1 N at 3.42 Å |
| Se2 | 1 | 1 N at 3.47 Å |
| Se3 | 1 | 3 Yb at 2.88–3.01 Å; 4 Pb at 3.05–3.07 Å |
| Yb1 | 1 | 4 N at 2.32–2.36 Å |
| Yb2 | 1 | 4 N at 2.24–2.36 Å |
| Yb3 | 1 | 4 N at 2.29–2.37 Å |
| Yb4 | 1 | 4 N at 2.27–2.36 Å |
| Pb1 | 1 | 1 N at 2.35 Å |
| Pb2 | 1 | 1 N at 2.39 Å |
| Pb3 | 1 | 1 N at 2.42 Å |

The ground state in r²SCAN, on a 9×7×2 mesh, where the Fermi level is at 1.8463 eV. Its core levels, by atom, are:

```
       N       E                     dE             d eps       ncg     rms          rms(c)
DAV:  15    -0.485704362971E+03   -0.62516E-06   -0.12266E-05 14336   0.140E-02
   1 F= -.48570436E+03 E0= -.48570278E+03  d E =-.315819E-02

the core state eigenenergies are
   1-  1s   -388.7544
   2-  1s   -389.3278
   3-  1s   -383.8548
   4-  1s   -385.0759
   5-  1s   -389.1492
   6-  1s   -388.9194
   7-  1s   -388.9254
   8-  1s   -389.1482
   9-  1s   -384.4226
  10-  1s   -385.2907
  11-  1s   -389.3333
  12-  1s   -388.7667
  13-  1s -12570.0654  2s  -1624.0989  2p  -1431.9968  3s   -216.1015  3p   -154.7906
       3d    -53.0469
  14-  1s -12570.8891  2s  -1624.9301  2p  -1432.8269  3s   -216.9463  3p   -155.6357
       3d    -53.8938
  15-  1s -12571.0757  2s  -1625.1327  2p  -1433.0272  3s   -217.1792  3p   -155.8697
       3d    -54.1312
  16-  1s -61401.0709  2s -10440.5133  2p  -9209.4648  3s  -2370.8486  3p  -1998.4551
       3d  -1546.1874  4s   -476.8255  4p   -353.6460  4d   -190.9937  4f    -11.3158
       5s    -56.5399
  17-  1s -61399.6792  2s -10439.1223  2p  -9208.0734  3s  -2369.4641  3p  -1997.0705
       3d  -1544.8018  4s   -475.4515  4p   -352.2729  4d   -189.6219  4f     -9.9548
       5s    -55.1980
  18-  1s -61401.2162  2s -10440.6571  2p  -9209.6088  3s  -2370.9901  3p  -1998.5965
       3d  -1546.3292  4s   -476.9634  4p   -353.7835  4d   -191.1307  4f    -11.4501
       5s    -56.6685
  19-  1s -61400.2689  2s -10439.7048  2p  -9208.6568  3s  -2370.0345  3p  -1997.6409
       3d  -1545.3737  4s   -476.0030  4p   -352.8226  4d   -190.1688  4f    -10.4851
       5s    -55.6968
  20-  1s -88310.1277  2s -15835.3964  2p -13590.1701  3s  -3818.3400  3p  -3172.9002
       3d  -2516.7521  4s   -873.0630  4p   -660.4657  4d   -414.2389  4f   -142.3685
       5p    -86.9472  5p    -86.9472
  21-  1s -88309.8797  2s -15835.1505  2p -13589.9241  3s  -3818.0951  3p  -3172.6553
       3d  -2516.5071  4s   -872.8205  4p   -660.2235  4d   -413.9971  4f   -142.1270
       5p    -86.7133  5p    -86.7133
  22-  1s -88309.3531  2s -15834.6219  2p -13589.3956  3s  -3817.5646  3p  -3172.1248
       3d  -2515.9768  4s   -872.2862  4p   -659.6887  4d   -413.4618  4f   -141.5913
       5p    -86.1665  5p    -86.1665
```

The ground state in LAK, on a 9×7×2 mesh, where the Fermi level is at 2.1419 eV. Its core levels, by atom, are:

```
       N       E                     dE             d eps       ncg     rms          rms(c)
DAV:  13     0.307460410597E+03   -0.46729E-06   -0.48440E-06 14136   0.140E-02
   1 F= 0.30746041E+03 E0= 0.30746143E+03  d E =-.203707E-02

the core state eigenenergies are
   1-  1s   -389.2031
   2-  1s   -389.8619
   3-  1s   -383.9689
   4-  1s   -385.3110
   5-  1s   -389.6736
   6-  1s   -389.4039
   7-  1s   -389.4092
   8-  1s   -389.6744
   9-  1s   -384.5590
  10-  1s   -385.5433
  11-  1s   -389.8650
  12-  1s   -389.2091
  13-  1s -12584.1093  2s  -1631.1213  2p  -1439.8399  3s   -219.3326  3p   -157.7223
       3d    -55.2180
  14-  1s -12585.0822  2s  -1632.1001  2p  -1440.8179  3s   -220.3222  3p   -158.7121
       3d    -56.2089
  15-  1s -12585.2286  2s  -1632.2633  2p  -1440.9789  3s   -220.5172  3p   -158.9077
       3d    -56.4076
  16-  1s -61432.6021  2s -10459.4599  2p  -9230.1028  3s  -2378.9369  3p  -2006.9683
       3d  -1555.9582  4s   -480.7610  4p   -357.5469  4d   -194.7717  4f    -13.8728
       5s    -57.3212
  17-  1s -61431.0781  2s -10457.9370  2p  -9228.5795  3s  -2377.4214  3p  -2005.4527
       3d  -1554.4416  4s   -479.2574  4p   -356.0444  4d   -193.2707  4f    -12.3850
       5s    -55.8606
  18-  1s -61432.7454  2s -10459.6015  2p  -9230.2446  3s  -2379.0762  3p  -2007.1075
       3d  -1556.0977  4s   -480.8967  4p   -357.6823  4d   -194.9066  4f    -14.0053
       5s    -57.4483
  19-  1s -61431.6933  2s -10458.5440  2p  -9229.1875  3s  -2378.0154  3p  -2006.0468
       3d  -1555.0372  4s   -479.8312  4p   -356.6162  4d   -193.8397  4f    -12.9366
       5s    -56.3760
  20-  1s -88344.7694  2s -15857.7980  2p -13614.8105  3s  -3828.5568  3p  -3183.7140
       3d  -2528.9020  4s   -877.9174  4p   -665.2542  4d   -419.1402  4f   -146.7903
       5p    -88.5234  5p    -88.5234
  21-  1s -88344.5225  2s -15857.5553  2p -13614.5677  3s  -3828.3147  3p  -3183.4720
       3d  -2528.6599  4s   -877.6772  4p   -665.0146  4d   -418.9011  4f   -146.5512
       5p    -88.2887  5p    -88.2887
  22-  1s -88343.8574  2s -15856.8869  2p -13613.8993  3s  -3827.6446  3p  -3182.8018
       3d  -2527.9899  4s   -877.0036  4p   -664.3404  4d   -418.2263  4f   -145.8762
       5p    -87.6064  5p    -87.6064
```

A level's depth is the Fermi level less its own energy:

| Site | Shell | Depth in r²SCAN (eV) | Depth in LAK (eV) |
| --- | --- | --- | --- |
| N1 | 1s | 390.601 | 391.345 |
| N2 | 1s | 391.174 | 392.004 |
| N3 | 1s | 385.701 | 386.111 |
| N4 | 1s | 386.922 | 387.453 |
| N5 | 1s | 390.996 | 391.816 |
| N6 | 1s | 390.766 | 391.546 |
| N7 | 1s | 390.772 | 391.551 |
| N8 | 1s | 390.995 | 391.816 |
| N9 | 1s | 386.269 | 386.701 |
| N10 | 1s | 387.137 | 387.685 |
| N11 | 1s | 391.180 | 392.007 |
| N12 | 1s | 390.613 | 391.351 |
| Se1 | 3d | 54.893 | 57.360 |
| Se2 | 3d | 55.740 | 58.351 |
| Se3 | 3d | 55.978 | 58.550 |
| Yb1 | 3d | 1548.034 | 1558.100 |
| Yb2 | 3d | 1546.648 | 1556.584 |
| Yb3 | 3d | 1548.176 | 1558.240 |
| Yb4 | 3d | 1547.220 | 1557.179 |
| Pb1 | 4f | 144.215 | 148.932 |
| Pb2 | 4f | 143.973 | 148.693 |
| Pb3 | 4f | 143.438 | 148.018 |

Its holes are made in a supercell of 88 atoms, in which a hole's images lie at least 9.1 Å away. It has no gap, so the electron stays in the cell, at the Fermi level.

A hole in N3's 1s shell, on a 4×4×2 mesh. The settings with the hole are below, and then the last cycles without it and with it.

```
ENCUT = 450
LREAL = Auto
NBANDS = 292
ISMEAR = 0
SIGMA = 0.1
METAGGA = R2SCAN
ICORELEVEL = 2
CLNT = 1
CLN = 1
CLL = 0
CLZ = 1
NELECT = 505.0

       N       E                     dE             d eps       ncg     rms          rms(c)
DAV:  11    -0.194327478850E+04   -0.89059E-04   -0.43176E-05  8580   0.134E-02    0.228E-02
DAV:  12    -0.194327483388E+04   -0.45385E-04   -0.13377E-05  8145   0.993E-03
   1 F= -.19432748E+04 E0= -.19432701E+04  d E =-.937494E-02
the core state eigenenergies are
   1-  1s   -384.0084

       N       E                     dE             d eps       ncg     rms          rms(c)
DAV:  26    -0.202857079108E+04    0.12692E-03   -0.21235E-04 10830   0.514E-02    0.688E-02
DAV:  27    -0.202857080300E+04   -0.11917E-04   -0.49418E-04 14175   0.664E-02
   1 F= -.20285708E+04 E0= -.20285560E+04  d E =-.296121E-01
```

VASP's list of core levels for the supercell without the hole has it at -384.0084 eV, and that run has its Fermi level at 1.7899 eV. So the hole adds (-2028.556) − (-1943.270) + (-384.008) − (1.790) = -471.084 eV to the level's depth.

A hole in N6's 1s shell, on a 4×4×2 mesh. The settings with the hole are below, and then the last cycles without it and with it.

```
ENCUT = 450
LREAL = Auto
NBANDS = 292
ISMEAR = 0
SIGMA = 0.1
METAGGA = R2SCAN
ICORELEVEL = 2
CLNT = 1
CLN = 1
CLL = 0
CLZ = 1
NELECT = 505.0

       N       E                     dE             d eps       ncg     rms          rms(c)
DAV:  10    -0.194337118453E+04   -0.19872E-03   -0.89615E-05  9045   0.189E-02    0.428E-02
DAV:  11    -0.194337126345E+04   -0.78925E-04   -0.39231E-05  8520   0.124E-02
   1 F= -.19433713E+04 E0= -.19433666E+04  d E =-.936473E-02
the core state eigenenergies are
   1-  1s   -389.1020

       N       E                     dE             d eps       ncg     rms          rms(c)
DAV:  53    -0.202267857888E+04    0.13289E-03   -0.25285E-04 11100   0.237E-02    0.115E-01
DAV:  54    -0.202267863857E+04   -0.59689E-04   -0.24180E-05  7710   0.115E-02
   1 F= -.20226786E+04 E0= -.20226298E+04  d E =-.975955E-01
```

VASP's list of core levels for the supercell without the hole has it at -389.1020 eV, and that run has its Fermi level at 1.7898 eV. So the hole adds (-2022.630) − (-1943.367) + (-389.102) − (1.790) = -470.155 eV to the level's depth.

A hole in N12's 1s shell, on a 4×4×2 mesh. The settings with the hole are below, and then the last cycles without it and with it.

```
ENCUT = 450
LREAL = Auto
NBANDS = 292
ISMEAR = 0
SIGMA = 0.1
METAGGA = R2SCAN
ICORELEVEL = 2
CLNT = 1
CLN = 1
CLL = 0
CLZ = 1
NELECT = 505.0

       N       E                     dE             d eps       ncg     rms          rms(c)
DAV:  11    -0.194337093373E+04   -0.10115E-03   -0.42332E-05  8535   0.128E-02    0.161E-02
DAV:  12    -0.194337098821E+04   -0.54487E-04   -0.11650E-05  8205   0.920E-03
   1 F= -.19433710E+04 E0= -.19433663E+04  d E =-.937908E-02
the core state eigenenergies are
   1-  1s   -388.9744

       N       E                     dE             d eps       ncg     rms          rms(c)
DAV:  26    -0.202270597721E+04    0.18133E-03   -0.75874E-04 14835   0.817E-02    0.873E-02
DAV:  27    -0.202270600907E+04   -0.31861E-04   -0.74726E-04 12840   0.613E-02
   1 F= -.20227060E+04 E0= -.20226576E+04  d E =-.967429E-01
```

VASP's list of core levels for the supercell without the hole has it at -388.9744 eV, and that run has its Fermi level at 1.7885 eV. So the hole adds (-2022.658) − (-1943.366) + (-388.974) − (1.789) = -470.054 eV to the level's depth.

A hole in Se1's 3d shell, on a 4×4×2 mesh. The settings with the hole are below, and then the last cycles without it and with it.

```
ENCUT = 450
LREAL = Auto
NBANDS = 292
ISMEAR = 0
SIGMA = 0.1
METAGGA = R2SCAN
ICORELEVEL = 2
CLNT = 2
CLN = 3
CLL = 2
CLZ = 1
NELECT = 505.0

       N       E                     dE             d eps       ncg     rms          rms(c)
DAV:  11    -0.194328487820E+04   -0.88159E-04   -0.37967E-05  8370   0.108E-02    0.159E-02
DAV:  12    -0.194328494630E+04   -0.68099E-04   -0.11600E-05  8175   0.752E-03
   1 F= -.19432849E+04 E0= -.19432803E+04  d E =-.937716E-02
the core state eigenenergies are
  49-  1s -12570.2607  2s  -1624.2934  2p  -1432.1914  3s   -216.2940  3p   -154.9830
       3d    -53.2392

       N       E                     dE             d eps       ncg     rms          rms(c)
DAV:  30    -0.198911435615E+04    0.13900E-03   -0.45802E-04 12330   0.661E-02    0.736E-02
DAV:  31    -0.198911438450E+04   -0.28356E-04   -0.32087E-04 11130   0.416E-02
   1 F= -.19891144E+04 E0= -.19890972E+04  d E =-.343651E-01
```

VASP's list of core levels for the supercell without the hole has it at -53.2392 eV, and that run has its Fermi level at 1.7821 eV. So the hole adds (-1989.097) − (-1943.280) + (-53.239) − (1.782) = -100.838 eV to the level's depth.

A hole in Se2's 3d shell, on a 4×4×2 mesh. The settings with the hole are below, and then the last cycles without it and with it.

```
ENCUT = 450
LREAL = Auto
NBANDS = 292
ISMEAR = 0
SIGMA = 0.1
METAGGA = R2SCAN
ICORELEVEL = 2
CLNT = 2
CLN = 3
CLL = 2
CLZ = 1
NELECT = 505.0

       N       E                     dE             d eps       ncg     rms          rms(c)
DAV:  11    -0.194328521830E+04   -0.13277E-03   -0.41783E-05  8700   0.120E-02    0.141E-02
DAV:  12    -0.194328525734E+04   -0.39040E-04   -0.13864E-05  8145   0.735E-03
   1 F= -.19432853E+04 E0= -.19432806E+04  d E =-.936080E-02
the core state eigenenergies are
  49-  1s -12570.9308  2s  -1624.9716  2p  -1432.8684  3s   -216.9868  3p   -155.6763
       3d    -53.9344

       N       E                     dE             d eps       ncg     rms          rms(c)
DAV:  16    -0.198873886877E+04   -0.23606E-03   -0.36490E-03 13500   0.874E-02    0.109E+00
DAV:  17    -0.198873892337E+04   -0.54603E-04   -0.13117E-04 10440   0.156E-02
   1 F= -.19887389E+04 E0= -.19887282E+04  d E =-.215399E-01
```

VASP's list of core levels for the supercell without the hole has it at -53.9344 eV, and that run has its Fermi level at 1.7834 eV. So the hole adds (-1988.728) − (-1943.281) + (-53.934) − (1.783) = -101.165 eV to the level's depth.

A hole in Yb1's 3d shell, on a 4×4×2 mesh. The settings with the hole are below, and then the last cycles without it and with it.

```
ENCUT = 450
LREAL = Auto
NBANDS = 292
ISMEAR = 0
SIGMA = 0.1
METAGGA = R2SCAN
ICORELEVEL = 2
CLNT = 3
CLN = 3
CLL = 2
CLZ = 1
NELECT = 505.0

       N       E                     dE             d eps       ncg     rms          rms(c)
DAV:  10    -0.194328039156E+04   -0.22616E-03   -0.86705E-05  8925   0.174E-02    0.416E-02
DAV:  11    -0.194328047634E+04   -0.84778E-04   -0.37201E-05  8400   0.108E-02
   1 F= -.19432805E+04 E0= -.19432758E+04  d E =-.936782E-02
the core state eigenenergies are
  61-  1s -61401.1413  2s -10440.5838  2p  -9209.5353  3s  -2370.9191  3p  -1998.5255
       3d  -1546.2579  4s   -476.8959  4p   -353.7164  4d   -191.0642  4f    -11.3862
       5s    -56.6102

       N       E                     dE             d eps       ncg     rms          rms(c)
DAV:  26    -0.192668454154E+04    0.12381E-03   -0.35135E-04 12000   0.478E-02    0.391E-02
DAV:  27    -0.192668459801E+04   -0.56479E-04   -0.17957E-04 10545   0.245E-02
   1 F= -.19266846E+04 E0= -.19266763E+04  d E =-.166512E-01
```

VASP's list of core levels for the supercell without the hole has it at -1546.2579 eV, and that run has its Fermi level at 1.7827 eV. So the hole adds (-1926.676) − (-1943.276) + (-1546.258) − (1.783) = -1531.441 eV to the level's depth.

A hole in Yb4's 3d shell, on a 4×4×2 mesh. The settings with the hole are below, and then the last cycles without it and with it.

```
ENCUT = 450
LREAL = Auto
NBANDS = 292
ISMEAR = 0
SIGMA = 0.1
METAGGA = R2SCAN
ICORELEVEL = 2
CLNT = 3
CLN = 3
CLL = 2
CLZ = 1
NELECT = 505.0

       N       E                     dE             d eps       ncg     rms          rms(c)
DAV:  10    -0.194328039156E+04   -0.22616E-03   -0.86705E-05  8925   0.174E-02    0.416E-02
DAV:  11    -0.194328047634E+04   -0.84777E-04   -0.37201E-05  8400   0.108E-02
   1 F= -.19432805E+04 E0= -.19432758E+04  d E =-.936782E-02
the core state eigenenergies are
  61-  1s -61400.4090  2s -10439.8450  2p  -9208.7970  3s  -2370.1747  3p  -1997.7811
       3d  -1545.5140  4s   -476.1433  4p   -352.9628  4d   -190.3091  4f    -10.6254
       5s    -55.8369

       N       E                     dE             d eps       ncg     rms          rms(c)
DAV:  22    -0.192703289638E+04    0.28706E-03   -0.14966E-03 14940   0.972E-02    0.535E-02
DAV:  23    -0.192703295715E+04   -0.60775E-04   -0.85701E-04 13410   0.603E-02
   1 F= -.19270330E+04 E0= -.19270177E+04  d E =-.305278E-01
```

VASP's list of core levels for the supercell without the hole has it at -1545.5140 eV, and that run has its Fermi level at 1.7827 eV. So the hole adds (-1927.018) − (-1943.276) + (-1545.514) − (1.783) = -1531.039 eV to the level's depth.

A hole in Pb1's 4f shell, on a 4×4×2 mesh. The settings with the hole are below, and then the last cycles without it and with it.

```
ENCUT = 450
LREAL = Auto
NBANDS = 298
ISMEAR = 0
SIGMA = 0.1
NELECT = 517.0
METAGGA = R2SCAN
ICORELEVEL = 2
CLNT = 4
CLN = 4
CLL = 3
CLZ = 1

       N       E                     dE             d eps       ncg     rms          rms(c)
DAV:   8    -0.194298471238E+04   -0.70779E-03   -0.17665E-03 14745   0.715E-02    0.104E-01
DAV:   9    -0.194298472049E+04   -0.81094E-05   -0.17859E-04 10425   0.312E-02
   1 F= -.19429847E+04 E0= -.19429800E+04  d E =-.943424E-02
the core state eigenenergies are
  77-  1s -88310.1668  2s -15835.4383  2p -13590.2118  3s  -3818.3856  3p  -3172.9458
       3d  -2516.7973  4s   -873.1141  4p   -660.5174  4d   -414.2911  4f   -142.4211
       5p    -87.0072  5p    -87.0072

       N       E                     dE             d eps       ncg     rms          rms(c)
DAV:  32    -0.221107064866E+04    0.17004E-03   -0.57540E-04 13545   0.468E-02    0.299E-02
DAV:  33    -0.221107061789E+04    0.30766E-04   -0.20887E-04 10770   0.308E-02
   1 F= -.22110706E+04 E0= -.22110537E+04  d E =-.339013E-01
```

VASP's list of core levels for the supercell without the hole has it at -142.4211 eV, and that run has its Fermi level at 1.7685 eV. So the hole adds (-2211.054) − (-1942.980) + (-142.421) − (1.768) = -412.263 eV to the level's depth.

A hole in Pb2's 4f shell, on a 4×4×2 mesh. The settings with the hole are below, and then the last cycles without it and with it.

```
ENCUT = 450
LREAL = Auto
NBANDS = 298
ISMEAR = 0
SIGMA = 0.1
NELECT = 517.0
METAGGA = R2SCAN
ICORELEVEL = 2
CLNT = 4
CLN = 4
CLL = 3
CLZ = 1

       N       E                     dE             d eps       ncg     rms          rms(c)
DAV:   8    -0.194297441131E+04   -0.76852E-03   -0.19648E-03 14760   0.737E-02    0.105E-01
DAV:   9    -0.194297443154E+04   -0.20233E-04   -0.24393E-04 11415   0.345E-02
   1 F= -.19429744E+04 E0= -.19429697E+04  d E =-.938496E-02
the core state eigenenergies are
  77-  1s -88309.9855  2s -15835.2589  2p -13590.0324  3s  -3818.2072  3p  -3172.7675
       3d  -2516.6188  4s   -872.9381  4p   -660.3418  4d   -414.1158  4f   -142.2462
       5p    -86.8402  5p    -86.8402

       N       E                     dE             d eps       ncg     rms          rms(c)
DAV:  26    -0.221108628057E+04   -0.14898E-03   -0.40433E-05  8610   0.204E-02    0.198E-02
DAV:  27    -0.221108634639E+04   -0.65819E-04   -0.29859E-05  8700   0.156E-02
   1 F= -.22110863E+04 E0= -.22110657E+04  d E =-.412961E-01
```

VASP's list of core levels for the supercell without the hole has it at -142.2462 eV, and that run has its Fermi level at 1.7682 eV. So the hole adds (-2211.066) − (-1942.970) + (-142.246) − (1.768) = -412.110 eV to the level's depth.

| Site | Depth (eV) | Hole taken from | What it adds (eV) | Sum (eV) |
| --- | --- | --- | --- | --- |
| N1 | 390.601 | N12 | -470.054 | -79.454 |
| N2 | 391.174 | N6 | -470.155 | -78.981 |
| N3 | 385.701 | N3 | -471.084 | -85.383 |
| N4 | 386.922 | N3 | -471.084 | -84.162 |
| N5 | 390.996 | N6 | -470.155 | -79.160 |
| N6 | 390.766 | N6 | -470.155 | -79.389 |
| N7 | 390.772 | N6 | -470.155 | -79.383 |
| N8 | 390.995 | N6 | -470.155 | -79.161 |
| N9 | 386.269 | N3 | -471.084 | -84.815 |
| N10 | 387.137 | N3 | -471.084 | -83.947 |
| N11 | 391.180 | N6 | -470.155 | -78.975 |
| N12 | 390.613 | N12 | -470.054 | -79.441 |
| Se1 | 54.893 | Se1 | -100.838 | -45.945 |
| Se2 | 55.740 | Se2 | -101.165 | -45.425 |
| Se3 | 55.978 | Se2 | -101.165 | -45.188 |
| Yb1 | 1548.034 | Yb1 | -1531.441 | 16.593 |
| Yb2 | 1546.648 | Yb4 | -1531.039 | 15.610 |
| Yb3 | 1548.176 | Yb1 | -1531.441 | 16.734 |
| Yb4 | 1547.220 | Yb4 | -1531.039 | 16.181 |
| Pb1 | 144.215 | Pb1 | -412.263 | -268.048 |
| Pb2 | 143.973 | Pb2 | -412.110 | -268.137 |
| Pb3 | 143.438 | Pb1 | -412.263 | -268.826 |

### N2, a competing phase

Within 0.02 Å its space group is Pa-3, and its cell of 8 atoms has these vectors in Å, which fix x, y and z: a₁ = (5.4850, 0.0000, 0.0000); a₂ = (0.0000, 5.4850, 0.0000); a₃ = (0.0000, 0.0000, 5.4850). Each atom's number in VASP's tables for this cell (a supercell has its own), its site and its fractional coordinates are:

```
  1 N1    0.55772 0.55772 0.55772
  2 N1    0.94228 0.44228 0.05772
  3 N1    0.05772 0.94228 0.44228
  4 N1    0.44228 0.05772 0.94228
  5 N1    0.44228 0.44228 0.44228
  6 N1    0.05772 0.55772 0.94228
  7 N1    0.94228 0.05772 0.55772
  8 N1    0.55772 0.94228 0.05772
```

| Site | Atoms in the cell | Neighbours (within 1.2 times either atom's nearest, as they are or scaled by covalent radii, with no atom but hydrogen between; a cation among anions lists only those) |
| --- | --- | --- |
| N1 | 8 | 1 N at 1.10 Å |

The ground state in r²SCAN, on a 4×4×4 mesh, where the highest filled level is at -6.0596 and the lowest empty one at 1.9254 eV. Its core levels, by atom, are:

```
       N       E                     dE             d eps       ncg     rms          rms(c)
DAV:   8    -0.736240662966E+02   -0.40422E-06   -0.15971E-07   528   0.494E-03
   1 F= -.73624066E+02 E0= -.73624066E+02  d E =-.930083E-11

the core state eigenenergies are
   1-  1s   -390.4659
   2-  1s   -390.4659
   3-  1s   -390.4659
   4-  1s   -390.4659
   5-  1s   -390.4659
   6-  1s   -390.4659
   7-  1s   -390.4659
   8-  1s   -390.4659
```

The ground state in LAK, on a 4×4×4 mesh, where the highest filled level is at -6.1468 and the lowest empty one at 1.8778 eV. Its core levels, by atom, are:

```
       N       E                     dE             d eps       ncg     rms          rms(c)
DAV:  10    -0.671865348883E+02    0.53248E-06   -0.24292E-08   472   0.221E-03
   1 F= -.67186535E+02 E0= -.67186535E+02  d E =-.935820E-17

the core state eigenenergies are
   1-  1s   -391.0543
   2-  1s   -391.0543
   3-  1s   -391.0543
   4-  1s   -391.0543
   5-  1s   -391.0543
   6-  1s   -391.0543
   7-  1s   -391.0543
   8-  1s   -391.0543
```

A level's depth is the highest filled level less its own energy:

| Site | Shell | Depth in r²SCAN (eV) | Depth in LAK (eV) |
| --- | --- | --- | --- |
| N1 | 1s | 384.406 | 384.908 |

Its holes are made in a supercell of 32 atoms, in which a hole's images lie at least 9.5 Å away. The electron leaves the cell, whose charge a uniform background cancels.

The charge's images are screened by the electrons' permittivity, which r²SCAN gives, for independent particles and at zero frequency, as:

```
  frequency dependent      REAL DIELECTRIC FUNCTION (independent particle, no local field effects) density-density
     E(ev)        X           Y           Z          XY          YZ          ZX
  --------------------------------------------------------------------------------------------------------------
    0.000000    1.910526    1.910526    1.910526   -0.000000   -0.000000    0.000000
```

With it, Ewald's sum for a point charge in this supercell gives 1.250 eV, which the images have taken off the hole's energy and is added back.

A hole in N1's 1s shell, on a 2×2×2 mesh. The settings with the hole are below, and then the last cycles without it and with it.

```
ENCUT = 450
LREAL = Auto
NBANDS = 88
ISMEAR = 0
SIGMA = 0.03
METAGGA = R2SCAN
ICORELEVEL = 2
CLNT = 1
CLN = 1
CLL = 0
CLZ = 1
NELECT = 160.0

       N       E                     dE             d eps       ncg     rms          rms(c)
DAV:   7    -0.291368323042E+03    0.53609E-04   -0.67775E-06   448   0.195E-02    0.269E-03
DAV:   8    -0.291368296739E+03    0.26303E-04   -0.26257E-06   424   0.848E-03
   1 F= -.29136830E+03 E0= -.29136830E+03  d E =-.527885E-11
the core state eigenenergies are
   1-  1s   -391.1720

       N       E                     dE             d eps       ncg     rms          rms(c)
DAV:  13    -0.367930030424E+03   -0.94760E-04   -0.24834E-04   776   0.824E-02    0.551E-02
DAV:  14    -0.367930038352E+03   -0.79276E-05   -0.18227E-04   696   0.670E-02
   1 F= -.36793004E+03 E0= -.36793004E+03  d E =-.277117E-18
```

VASP's list of core levels for the supercell without the hole has it at -391.1720 eV. So the hole adds (-367.930) − (-291.368) + (-391.172) + 1.250 = -466.484 eV to the level's depth.

| Site | Depth (eV) | Hole taken from | What it adds (eV) | Sum (eV) |
| --- | --- | --- | --- | --- |
| N1 | 384.406 | N1 | -466.484 | -82.077 |

### YbSe, a competing phase

Within 0.02 Å its space group is Fm-3m, and its cell of 2 atoms has these vectors in Å, which fix x, y and z: a₁ = (0.0000, 2.8907, 2.8907); a₂ = (2.8907, 0.0000, 2.8907); a₃ = (2.8907, 2.8907, 0.0000). Each atom's number in VASP's tables for this cell (a supercell has its own), its site and its fractional coordinates are:

```
  1 Se1   0.00000 0.00000 0.00000
  2 Yb1   0.50000 0.50000 0.50000
```

| Site | Atoms in the cell | Neighbours (within 1.2 times either atom's nearest, as they are or scaled by covalent radii, with no atom but hydrogen between; a cation among anions lists only those) |
| --- | --- | --- |
| Se1 | 1 | 6 Yb at 2.89 Å |
| Yb1 | 1 | 6 Se at 2.89 Å; 12 Yb at 4.09 Å |

The ground state in r²SCAN, on a 10×10×10 mesh, where the Fermi level is at 2.3053, the highest filled level at 1.7701 and the lowest empty one at 3.9635 eV. Its core levels, by atom, are:

```
       N       E                     dE             d eps       ncg     rms          rms(c)
DAV:   9    -0.527002377985E+02   -0.49855E-07   -0.23346E-07  1120   0.255E-03
   1 F= -.52700238E+02 E0= -.52700238E+02  d E =-.616117E-16

the core state eigenenergies are
   1-  1s -12568.9315  2s  -1623.0106  2p  -1430.9023  3s   -215.0792  3p   -153.7703
       3d    -52.0369
   2-  1s -61392.9271  2s -10431.8530  2p  -9200.8727  3s  -2361.4920  3p  -1989.1073
       3d  -1536.8995  4s   -467.6761  4p   -344.6259  4d   -182.1564  4f     -3.0463
       5s    -50.6618
```

The ground state in LAK, on a 10×10×10 mesh, where the Fermi level is at 2.2981, the highest filled level at 1.8795 and the lowest empty one at 4.3598 eV. Its core levels, by atom, are:

```
       N       E                     dE             d eps       ncg     rms          rms(c)
DAV:  13     0.675179733040E+02   -0.16857E-06   -0.62489E-10   992   0.178E-04
   1 F= 0.67517973E+02 E0= 0.67517973E+02  d E =-.415389E-11

the core state eigenenergies are
   1-  1s -12583.0993  2s  -1630.1431  2p  -1438.8579  3s   -218.3974  3p   -156.7870
       3d    -54.2876
   2-  1s -61424.3731  2s -10450.7121  2p  -9221.4243  3s  -2369.5043  3p  -1997.5448
       3d  -1546.5899  4s   -471.4960  4p   -348.4099  4d   -185.8209  4f     -5.4011
       5s    -51.3260
```

A level's depth is the Fermi level less its own energy:

| Site | Shell | Depth in r²SCAN (eV) | Depth in LAK (eV) |
| --- | --- | --- | --- |
| Se1 | 3d | 54.342 | 56.586 |

Its holes are made in a supercell of 26 atoms, in which a hole's images lie at least 9.1 Å away. It is taken as a metal, so the electron stays in the cell.

A hole in Se1's 3d shell, on a 4×4×4 mesh. The settings with the hole are below, and then the last cycles without it and with it.

```
ENCUT = 450
LREAL = Auto
NBANDS = 103
ISMEAR = 0
SIGMA = 0.1
METAGGA = R2SCAN
ICORELEVEL = 2
CLNT = 1
CLN = 3
CLL = 2
CLZ = 1
NELECT = 183.0

       N       E                     dE             d eps       ncg     rms          rms(c)
DAV:   6    -0.685059820358E+03   -0.74528E-04   -0.20388E-04  3042   0.451E-02    0.663E-02
DAV:   7    -0.685059804543E+03    0.15815E-04   -0.35241E-05  1820   0.237E-02
   1 F= -.68505980E+03 E0= -.68505980E+03  d E =-.649845E-12
the core state eigenenergies are
   1-  1s -12568.9263  2s  -1623.0057  2p  -1430.8974  3s   -215.0749  3p   -153.7660
       3d    -52.0327

       N       E                     dE             d eps       ncg     rms          rms(c)
DAV:  10    -0.729585082340E+03   -0.19033E-04   -0.27681E-04  2825   0.408E-02    0.220E-02
DAV:  11    -0.729585081701E+03    0.63869E-06   -0.85968E-05  2505   0.233E-02
   1 F= -.72958508E+03 E0= -.72957173E+03  d E =-.266938E-01
```

VASP's list of core levels for the supercell without the hole has it at -52.0327 eV, and that run has its Fermi level at 2.2436 eV. So the hole adds (-729.572) − (-685.060) + (-52.033) − (2.244) = -98.788 eV to the level's depth.

| Site | Depth (eV) | Hole taken from | What it adds (eV) | Sum (eV) |
| --- | --- | --- | --- | --- |
| Se1 | 54.342 | Se1 | -98.788 | -44.446 |

### Pb, a competing phase

Within 0.02 Å its space group is Fm-3m, and its cell of 1 atom has these vectors in Å, which fix x, y and z: a₁ = (0.0000, 2.4837, 2.4837); a₂ = (2.4837, 0.0000, 2.4837); a₃ = (2.4837, 2.4837, 0.0000). Each atom's number in VASP's tables for this cell (a supercell has its own), its site and its fractional coordinates are:

```
  1 Pb1   0.00000 0.00000 0.00000
```

| Site | Atoms in the cell | Neighbours (within 1.2 times either atom's nearest, as they are or scaled by covalent radii, with no atom but hydrogen between; a cation among anions lists only those) |
| --- | --- | --- |
| Pb1 | 1 | 12 Pb at 3.51 Å |

The ground state in r²SCAN, on a 12×12×12 mesh, where the Fermi level is at 3.6711 eV. Its core levels, by atom, are:

```
       N       E                     dE             d eps       ncg     rms          rms(c)
DAV:   8    -0.560357423324E+02    0.86904E-07   -0.10564E-08  1608   0.167E-03
   1 F= -.56035742E+02 E0= -.56032603E+02  d E =-.627923E-02

the core state eigenenergies are
   1-  1s -88307.9697  2s -15833.2501  2p -13588.0235  3s  -3816.1888  3p  -3170.7488
       3d  -2514.6026  4s   -870.8995  4p   -658.3010  4d   -412.0736  4f   -140.2020
       5p    -84.7373  5p    -84.7373
```

The ground state in LAK, on a 12×12×12 mesh, where the Fermi level is at 4.1165 eV. Its core levels, by atom, are:

```
       N       E                     dE             d eps       ncg     rms          rms(c)
DAV:  11     0.544090527649E+02   -0.81828E-07   -0.14695E-09  1368   0.629E-04
   1 F= 0.54409053E+02 E0= 0.54411875E+02  d E =-.564485E-02

the core state eigenenergies are
   1-  1s -88342.3844  2s -15855.4341  2p -13612.4461  3s  -3826.1866  3p  -3181.3436
       3d  -2526.5341  4s   -875.5342  4p   -662.8701  4d   -416.7559  4f   -144.4046
       5p    -86.1100  5p    -86.1100
```

A level's depth is the Fermi level less its own energy:

| Site | Shell | Depth in r²SCAN (eV) | Depth in LAK (eV) |
| --- | --- | --- | --- |
| Pb1 | 4f | 143.873 | 148.521 |

Its holes are made in a supercell of 27 atoms, in which a hole's images lie at least 10.5 Å away. It has no gap, so the electron stays in the cell, at the Fermi level.

A hole in Pb1's 4f shell, on a 4×4×4 mesh. The settings with the hole are below, and then the last cycles without it and with it.

```
ENCUT = 450
LREAL = Auto
NBANDS = 73
ISMEAR = 0
SIGMA = 0.1
NELECT = 121.0
METAGGA = R2SCAN
ICORELEVEL = 2
CLNT = 1
CLN = 4
CLL = 3
CLZ = 1

       N       E                     dE             d eps       ncg     rms          rms(c)
DAV:   6    -0.152013487496E+04   -0.31683E-03   -0.34302E-04  2560   0.747E-02    0.344E-02
DAV:   7    -0.152013489626E+04   -0.21300E-04   -0.47600E-05  1414   0.225E-02
   1 F= -.15201349E+04 E0= -.15200921E+04  d E =-.855394E-01
the core state eigenenergies are
   1-  1s -88306.7934  2s -15832.0763  2p -13586.8495  3s  -3815.0184  3p  -3169.5785
       3d  -2513.4319  4s   -869.7341  4p   -657.1361  4d   -410.9091  4f   -139.0379
       5p    -83.5793  5p    -83.5793

       N       E                     dE             d eps       ncg     rms          rms(c)
DAV:  12    -0.178918715154E+04   -0.46927E-04   -0.10787E-04  1930   0.469E-02    0.199E-02
DAV:  13    -0.178918715117E+04    0.36917E-06   -0.11745E-05  1184   0.210E-02
   1 F= -.17891872E+04 E0= -.17891456E+04  d E =-.830069E-01
```

VASP's list of core levels for the supercell without the hole has it at -139.0379 eV, and that run has its Fermi level at 4.8288 eV. So the hole adds (-1789.146) − (-1520.092) + (-139.038) − (4.829) = -412.920 eV to the level's depth.

| Site | Depth (eV) | Hole taken from | What it adds (eV) | Sum (eV) |
| --- | --- | --- | --- | --- |
| Pb1 | 143.873 | Pb1 | -412.920 | -269.047 |

### Shifts

The mean of N's sums in N2, weighted by atoms, is -82.077 eV. So N1's line lies at -79.454 − (-82.077) = +2.62 eV from it. The column without the hole is the same difference of the depths alone, and the error bar is how much that changes in LAK.

| Element | Reference | Mean of its sums (eV) |
| --- | --- | --- |
| N | N2 | -82.077 |
| Se | YbSe | -44.446 |
| Yb | S42 itself, for want of another | 16.280 |
| Pb | Pb | -269.047 |

| Line | Phase | Site | Atoms | Reference | Shift (eV) | That shell's level, without the hole (eV) | Own hole |
| --- | --- | --- | --- | --- | --- | --- | --- |
| N 1s | S42 | N1 | 1 | N2 | +2.62 ± 0.24 | +6.19 | no |
| N 1s | S42 | N2 | 1 | N2 | +3.10 ± 0.33 | +6.77 | no |
| N 1s | S42 | N3 | 1 | N2 | -3.31 ± 0.09 | +1.29 | yes |
| N 1s | S42 | N4 | 1 | N2 | -2.08 ± 0.03 | +2.52 | no |
| N 1s | S42 | N5 | 1 | N2 | +2.92 ± 0.32 | +6.59 | no |
| N 1s | S42 | N6 | 1 | N2 | +2.69 ± 0.28 | +6.36 | yes |
| N 1s | S42 | N7 | 1 | N2 | +2.69 ± 0.28 | +6.37 | no |
| N 1s | S42 | N8 | 1 | N2 | +2.92 ± 0.32 | +6.59 | no |
| N 1s | S42 | N9 | 1 | N2 | -2.74 ± 0.07 | +1.86 | no |
| N 1s | S42 | N10 | 1 | N2 | -1.87 ± 0.05 | +2.73 | no |
| N 1s | S42 | N11 | 1 | N2 | +3.10 ± 0.33 | +6.77 | no |
| N 1s | S42 | N12 | 1 | N2 | +2.64 ± 0.24 | +6.21 | yes |
| Se 3d | S42 | Se1 | 1 | YbSe | -1.50 ± 0.22 | +0.55 | yes |
| Se 3d | S42 | Se2 | 1 | YbSe | -0.98 ± 0.37 | +1.40 | yes |
| Se 3d | S42 | Se3 | 1 | YbSe | -0.74 ± 0.33 | +1.64 | no |
| Yb 3d | S42 | Yb1 | 1 | S42's own mean | +0.31 ± 0.06 | +0.51 | yes |
| Yb 3d | S42 | Yb2 | 1 | S42's own mean | -0.67 ± 0.07 | -0.87 | no |
| Yb 3d | S42 | Yb3 | 1 | S42's own mean | +0.45 ± 0.06 | +0.66 | no |
| Yb 3d | S42 | Yb4 | 1 | S42's own mean | -0.10 ± 0.05 | -0.30 | yes |
| Pb 4f | S42 | Pb1 | 1 | Pb | +1.00 ± 0.07 | +0.34 | yes |
| Pb 4f | S42 | Pb2 | 1 | Pb | +0.91 ± 0.07 | +0.10 | yes |
| Pb 4f | S42 | Pb3 | 1 | Pb | +0.22 ± 0.07 | -0.44 | no |

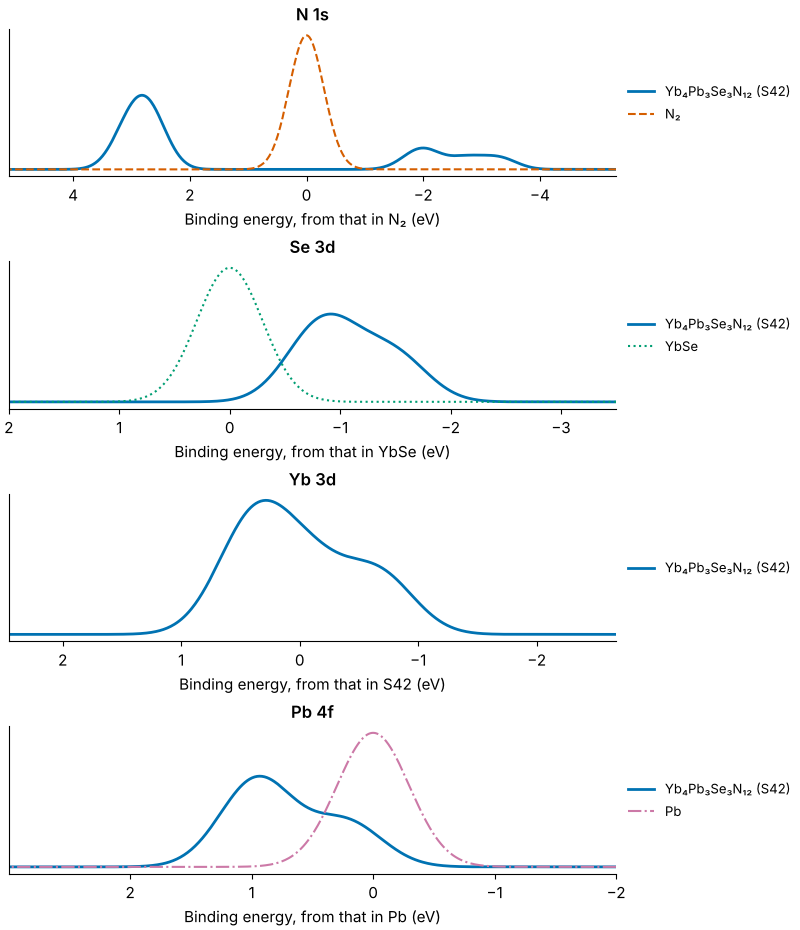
The core-level photoemission lines of Yb4Pb3Se3N12 (S42) and of its competing phases, with a core hole, in r²SCAN. Each crystal's energies are counted from its own valence top, or Fermi level if it has no gap, so unless both are metals, an offset between two crystals' lines includes the difference between those zeros. Each panel's zero is the mean line of the phase that its axis names. No competing phase is drawn for Yb. Lines are drawn 0.7 eV wide, without spin–orbit partners or satellites.

Each is the whole time from the start to the converged result. Like runs can differ several times over from one machine to another.

```
```

## X-ray absorption at the K edges of Yb4Pb3Se3N12, polymorph S42

At a K edge an X-ray lifts a 1s electron into the empty states that have p character at the same atom. The edge's place follows the atom's charge, and its shape the neighbours' arrangement, so it is a fingerprint of the site that needs no long-range order. An electron-loss spectrum at small angles has the same shape.

The hole pulls those states down, so it is put in. For each absorbing site a supercell is converged in r²SCAN at a cutoff of 450 eV, with the atoms held and one electron taken from that atom's 1s shell. With that density held, many more bands are found on a mesh at least as fine, and VASP sums the dipole transitions into the imaginary permittivity ε₂. It prints that multiplied by the factor CH_AMPLIFICATION, and the cross-section is σ = ωε₂V/c, with V the supercell's volume.

A transition's energy is the cost of making the hole, plus the empty level's own energy, which in a metal is counted from the Fermi level. That holds a constant of the absorber's PAW file, so only differences between crystals have meaning. The absorbing atom can have a fuller PAW file than the others, with its hole or without, so one supercell's energy and count of electrons can differ from one absorbing element to the next. The holes are made on sites that are picked to differ in the ground state's core levels and in neighbours, and each stands for the sites that are most like it in both. Quadrupole transitions, spin–orbit coupling, vibrations, multiplets and the hole's lifetime are left out.

Polymorph S42 has the space group P1 and 22 atoms in its cell. Taken as metals: Yb4Pb3Se3N12, YbSe, Pb. In these runs Yb's 4f shell is frozen in the core, without spin or empty levels, as Yb³⁺ in S42 and Yb²⁺ in YbSe. Yb in YbSe has another PAW file, so it can't be compared. In S42 that valence is imposed, as the relaxation left Yb between the two, with 0.74 μB. The other ions' valences and the splittings between sites hang on that choice, which ± leaves out. YbSe is taken as a metal, but on this k-mesh has 2.19 eV between its filled and empty levels. Its zero, and any shift between it and another phase, is unsure by about that much, which ± leaves out.

For reference, N2, YbSe and Pb are relaxed in the same way and put through the same calculation. They formed part of the lowest mixture of competing phases at 0 K in the learned potential of the structure search. DFT may favour another mixture, so a sample that split could hold other phases, with other spectra.

### Yb4Pb3Se3N12, polymorph S42

Within 0.02 Å its space group is P1, and its cell of 22 atoms has these vectors in Å, which fix x, y and z: a₁ = (3.9033, 0.0000, 0.0000); a₂ = (-0.0042, 4.6986, 0.0000); a₃ = (-0.0546, -2.2891, 27.1666). Each atom's number in VASP's tables for this cell (a supercell has its own), its site and its fractional coordinates are:

(This output is printed above, under “Core-level photoemission of Yb4Pb3Se3N12, polymorph S42”.)

(This table is printed above, under “Core-level photoemission of Yb4Pb3Se3N12, polymorph S42”.)

Its holes are made in a supercell of 88 atoms, in which a hole's images lie at least 9.1 Å away. It has no gap, so the electron stays in the cell, at the Fermi level.

A hole in N3's 1s shell, on a 4×4×2 mesh. The settings with the hole are below, and then the last cycles without it and with it.

(This output is printed above, under “Core-level photoemission of Yb4Pb3Se3N12, polymorph S42”.)

The transitions use 1380 bands on a 5×5×2 mesh, and are amplified 6000 times. These are VASP's rows round the strongest, with the energy in eV on its own scale and ε₂ along xx, yy and zz, cut of the off-diagonal columns, which aren't used:

```
    393.127930144267      0.271309051902      0.226005424552      0.065087212952
    393.148480359783      0.301886739679      0.220520341156      0.075207897188
    393.169030575299      0.378917511802      0.214941873447      0.095946968692
    393.189580790815      0.492091819974      0.216802795257      0.123621500288
    393.210131006331      0.607190767177      0.219840129756      0.150222776039
    393.230681221847      0.700358202704      0.212720274101      0.166295774662
    393.251231437364      0.763323829033      0.197568925500      0.164783154201
    393.271781652880      0.773465583259      0.191010330981      0.148483807102
    393.292331868396      0.707511771883      0.204987627658      0.131625506536
    393.312882083912      0.587910798525      0.232259921502      0.130474619351
    393.333432299428      0.475814490810      0.255323077335      0.152359122694
    393.353982514944      0.419759206145      0.263932603692      0.191581189954
    393.374532730460      0.423889586331      0.257582842468      0.235717892777
```

In the strongest row the mean of xx, yy and zz is 0.375, so before any further broadening σ = 393.3 eV × (0.375/6000) × 1993 Å³/(ħc = 1973.3 eV Å) = 2.48 Mb, as 1 Å² is 100 Mb. The table's scale differs from the bands' by a constant, and on theirs that row is at 8.53 eV.

With the PAW file's arbitrary constant, the hole changes the energy by (-2028.556) − (-1943.270) = -85.286 eV, and the lowest empty level is at 2.285 eV, with the Fermi level at 2.275. So on the scale with that constant, which isn't the photon's energy, the transitions begin at -85.276 eV. This site stands for N3, N4, N9, N10.

A hole in N6's 1s shell, on a 4×4×2 mesh. The settings with the hole are below, and then the last cycles without it and with it.

(This output is printed above, under “Core-level photoemission of Yb4Pb3Se3N12, polymorph S42”.)

The transitions use 1380 bands on a 5×5×2 mesh, and are amplified 6000 times. These are VASP's rows round the strongest, with the energy in eV on its own scale and ε₂ along xx, yy and zz, cut of the off-diagonal columns, which aren't used:

```
    386.532195703395      0.118564658618      0.029812904886      0.111858452896
    386.553185441359      0.681108604189      0.194832487432      0.645605416847
    386.574175179322      2.763489268718      0.898643782623      2.636897783404
    386.595164917285      7.921760399896      2.917304824726      7.614327836117
    386.616154655248     16.051529752698      6.663967476616     15.549823693214
    386.637144393211     23.001430771110     10.710916339573     22.467834306277
    386.658134131174     23.320598912926     12.113171615711     22.977865510468
    386.679123869137     16.736108705484      9.638786402236     16.638486470979
    386.700113607100      8.504640048903      5.396551808578      8.532599558764
    386.721103345064      3.061048517989      2.125876203579      3.099418215515
    386.742093083027      0.780557693925      0.589241840369      0.797514917979
    386.763082820990      0.141069196904      0.114928056735      0.145367102439
    386.784072558953      0.018097067136      0.015781227747      0.018774731531
```

In the strongest row the mean of xx, yy and zz is 19.5, so before any further broadening σ = 386.7 eV × (19.5/6000) × 1993 Å³/(ħc = 1973.3 eV Å) = 127 Mb, as 1 Å² is 100 Mb. The table's scale differs from the bands' by a constant, and on theirs that row is at 1.93 eV.

With the PAW file's arbitrary constant, the hole changes the energy by (-2022.630) − (-1943.367) = -79.263 eV, and the lowest empty level is at 1.919 eV, with the Fermi level at 1.873. So on the scale with that constant, which isn't the photon's energy, the transitions begin at -79.218 eV. This site stands for N2, N5, N6, N7, N8, N11.

A hole in N12's 1s shell, on a 4×4×2 mesh. The settings with the hole are below, and then the last cycles without it and with it.

(This output is printed above, under “Core-level photoemission of Yb4Pb3Se3N12, polymorph S42”.)

The transitions use 1380 bands on a 5×5×2 mesh, and are amplified 6000 times. These are VASP's rows round the strongest, with the energy in eV on its own scale and ε₂ along xx, yy and zz, cut of the off-diagonal columns, which aren't used:

```
    386.515211738015      0.074756343932      0.015842231673      0.068176543401
    386.536203564494      0.453541684474      0.105452919961      0.410391610718
    386.557195390972      1.966016491002      0.558766235559      1.785777997372
    386.578187217451      6.043100095375      2.107356442638      5.541008322857
    386.599179043930     13.183918487377      5.620508976973     12.272070585733
    386.620170870408     20.446041580184     10.588017051095     19.435330009866
    386.641162696887     22.576740920774     14.077155425087     22.044846598972
    386.662154523365     17.778318522101     13.201181408985     17.929502701055
    386.683146349844      9.998035804691      8.727720035745     10.462054937385
    386.704138176322      4.020059738694      4.066448466169      4.379387078240
    386.725130002801      1.156847152803      1.334843967777      1.314528640719
    386.746121829279      0.238789113210      0.308661379413      0.283243981387
    386.767113655758      0.035795025352      0.050308460868      0.044392090826
```

In the strongest row the mean of xx, yy and zz is 19.6, so before any further broadening σ = 386.6 eV × (19.6/6000) × 1993 Å³/(ħc = 1973.3 eV Å) = 127 Mb, as 1 Å² is 100 Mb. The table's scale differs from the bands' by a constant, and on theirs that row is at 1.92 eV.

With the PAW file's arbitrary constant, the hole changes the energy by (-2022.658) − (-1943.366) = -79.291 eV, and the lowest empty level is at 1.899 eV, with the Fermi level at 1.866. So on the scale with that constant, which isn't the photon's energy, the transitions begin at -79.258 eV. This site stands for N1, N12.

A hole in Se1's 1s shell, on a 4×4×2 mesh. The settings with the hole are below, and then the last cycles without it and with it.

```
ENCUT = 450
LREAL = Auto
NBANDS = 292
ISMEAR = 0
SIGMA = 0.1
METAGGA = R2SCAN
ICORELEVEL = 2
CLNT = 2
CLN = 1
CLL = 0
CLZ = 1
NELECT = 505.0

       N       E                     dE             d eps       ncg     rms          rms(c)
DAV:  11    -0.194328487820E+04   -0.88159E-04   -0.37967E-05  8370   0.108E-02    0.159E-02
DAV:  12    -0.194328494630E+04   -0.68100E-04   -0.11600E-05  8175   0.752E-03
   1 F= -.19432849E+04 E0= -.19432803E+04  d E =-.937716E-02
the core state eigenenergies are
  49-  1s -12570.2607  2s  -1624.2934  2p  -1432.1914  3s   -216.2940  3p   -154.9830
       3d    -53.2392

       N       E                     dE             d eps       ncg     rms          rms(c)
DAV:  27    -0.163650602167E+04    0.31851E-03   -0.24219E-04 10950   0.615E-02    0.485E-02
DAV:  28    -0.163650599012E+04    0.31548E-04   -0.86064E-04 13560   0.993E-02
   1 F= -.16365060E+04 E0= -.16364887E+04  d E =-.346059E-01
```

The transitions use 1380 bands on a 5×5×2 mesh, and are amplified 6e+06 times. These are VASP's rows round the strongest, with the energy in eV on its own scale and ε₂ along xx, yy and zz, cut of the off-diagonal columns, which aren't used:

```
  12508.324368592595      0.227378454195      0.266333061674      0.025186966104
  12508.348787124367      0.183811153951      0.268264543644      0.026731557452
  12508.373205656140      0.147829637619      0.325316705451      0.023010115205
  12508.397624187912      0.169024640822      0.454473315737      0.019427116066
  12508.422042719685      0.223958376457      0.611581784035      0.019430287614
  12508.446461251457      0.268804633098      0.774034556402      0.020959995021
  12508.470879783230      0.278095875179      0.895028406013      0.022331827202
  12508.495298315001      0.234745439235      0.847658965934      0.024633694531
  12508.519716846775      0.156565036908      0.615897333308      0.028240174067
  12508.544135378546      0.103242225915      0.369550256454      0.031278832576
  12508.568553910320      0.113038229072      0.246386189896      0.033980626721
  12508.592972442091      0.160669046979      0.229941498342      0.040130343239
  12508.617390973865      0.194223560896      0.232925731866      0.049462598170
```

In the strongest row the mean of xx, yy and zz is 0.398, so before any further broadening σ = 12508.5 eV × (0.398/6e+06) × 1993 Å³/(ħc = 1973.3 eV Å) = 0.0839 Mb, as 1 Å² is 100 Mb. The table's scale differs from the bands' by a constant, and on theirs that row is at 4.93 eV.

With the PAW file's arbitrary constant, the hole changes the energy by (-1636.489) − (-1943.280) = 306.792 eV, and the lowest empty level is at 2.253 eV, with the Fermi level at 2.305. So on the scale with that constant, which isn't the photon's energy, the transitions begin at 306.740 eV. This site stands for Se1.

A hole in Se2's 1s shell, on a 4×4×2 mesh. The settings with the hole are below, and then the last cycles without it and with it.

```
ENCUT = 450
LREAL = Auto
NBANDS = 292
ISMEAR = 0
SIGMA = 0.1
METAGGA = R2SCAN
ICORELEVEL = 2
CLNT = 2
CLN = 1
CLL = 0
CLZ = 1
NELECT = 505.0

       N       E                     dE             d eps       ncg     rms          rms(c)
DAV:  11    -0.194328521830E+04   -0.13277E-03   -0.41783E-05  8700   0.120E-02    0.141E-02
DAV:  12    -0.194328525734E+04   -0.39040E-04   -0.13864E-05  8145   0.735E-03
   1 F= -.19432853E+04 E0= -.19432806E+04  d E =-.936080E-02
the core state eigenenergies are
  49-  1s -12570.9308  2s  -1624.9716  2p  -1432.8684  3s   -216.9868  3p   -155.6763
       3d    -53.9344

       N       E                     dE             d eps       ncg     rms          rms(c)
DAV:  16    -0.163613160564E+04   -0.72267E-03   -0.68054E-03 13080   0.122E-01    0.708E-01
DAV:  17    -0.163613156493E+04    0.40704E-04   -0.87860E-04 14130   0.414E-02
   1 F= -.16361316E+04 E0= -.16361206E+04  d E =-.220284E-01
```

The transitions use 1380 bands on a 5×5×2 mesh, and are amplified 6e+06 times. These are VASP's rows round the strongest, with the energy in eV on its own scale and ε₂ along xx, yy and zz, cut of the off-diagonal columns, which aren't used:

```
  12507.975682091659      0.122669966961      0.328403928417      0.086065763864
  12508.000111424755      0.122139616576      0.317218294334      0.091747567550
  12508.024540757851      0.125296073270      0.333005193813      0.104638135897
  12508.048970090947      0.130257187811      0.363697099444      0.128096734956
  12508.073399424044      0.149018298415      0.421503451942      0.174060090032
  12508.097828757140      0.196741313605      0.476480806784      0.233913789910
  12508.122258090234      0.266420603899      0.462970621494      0.266817437952
  12508.146687423330      0.320038885032      0.393817382188      0.252762565092
  12508.171116756426      0.316860738450      0.361688787043      0.219925699930
  12508.195546089522      0.263559107931      0.415378502462      0.193539932289
  12508.219975422619      0.203290279987      0.482115886178      0.167133979374
  12508.244404755715      0.167392549605      0.461478109456      0.136591570366
  12508.268834088809      0.170643795216      0.360616807620      0.115880515895
```

In the strongest row the mean of xx, yy and zz is 0.332, so before any further broadening σ = 12508.1 eV × (0.332/6e+06) × 1993 Å³/(ħc = 1973.3 eV Å) = 0.0699 Mb, as 1 Å² is 100 Mb. The table's scale differs from the bands' by a constant, and on theirs that row is at 4.58 eV.

With the PAW file's arbitrary constant, the hole changes the energy by (-1636.121) − (-1943.281) = 307.160 eV, and the lowest empty level is at 2.097 eV, with the Fermi level at 1.844. So on the scale with that constant, which isn't the photon's energy, the transitions begin at 307.413 eV. This site stands for Se2, Se3.

### N2, a competing phase

Within 0.02 Å its space group is Pa-3, and its cell of 8 atoms has these vectors in Å, which fix x, y and z: a₁ = (5.4850, 0.0000, 0.0000); a₂ = (0.0000, 5.4850, 0.0000); a₃ = (0.0000, 0.0000, 5.4850). Each atom's number in VASP's tables for this cell (a supercell has its own), its site and its fractional coordinates are:

```
  1 N1    0.55772 0.55772 0.55772
  2 N1    0.94228 0.44228 0.05772
  3 N1    0.05772 0.94228 0.44228
  4 N1    0.44228 0.05772 0.94228
  5 N1    0.44228 0.44228 0.44228
  6 N1    0.05772 0.55772 0.94228
  7 N1    0.94228 0.05772 0.55772
  8 N1    0.55772 0.94228 0.05772
```

| Site | Atoms in the cell | Neighbours (within 1.2 times either atom's nearest, as they are or scaled by covalent radii, with no atom but hydrogen between; a cation among anions lists only those) |
| --- | --- | --- |
| N1 | 8 | 1 N at 1.10 Å |

Its holes are made in a supercell of 32 atoms, in which a hole's images lie at least 9.5 Å away. The electron leaves the cell, whose charge a uniform background cancels.

With this electronic permittivity, from r²SCAN for independent particles, the images' energy is 1.250 eV.

(This output is printed above, under “Core-level photoemission of Yb4Pb3Se3N12, polymorph S42”.)

A hole in N1's 1s shell, on a 2×2×2 mesh. The settings with the hole are below, and then the last cycles without it and with it.

(This output is printed above, under “Core-level photoemission of Yb4Pb3Se3N12, polymorph S42”.)

The transitions use 464 bands on a 3×3×3 mesh, and are amplified 6000 times. These are VASP's rows round the strongest, with the energy in eV on its own scale and ε₂ along xx, yy and zz, cut of the off-diagonal columns, which aren't used:

```
    378.982931213649      0.058624617301      0.058624617301      0.058624617301
    379.006029338322      0.556781863550      0.556781863550      0.556781863550
    379.029127462995      3.451892750206      3.451892750206      3.451892750206
    379.052225587668     13.970014169112     13.970014169112     13.970014169112
    379.075323712341     36.906584328262     36.906584328262     36.906584328262
    379.098421837014     63.647061598552     63.647061598552     63.647061598552
    379.121519961686     71.650682868942     71.650682868942     71.650682868942
    379.144618086359     52.653795374110     52.653795374110     52.653795374110
    379.167716211032     25.258422941521     25.258422941521     25.258422941521
    379.190814335705      7.909512963074      7.909512963074      7.909512963074
    379.213912460378      1.616813412401      1.616813412401      1.616813412401
    379.237010585051      0.215742810909      0.215742810909      0.215742810909
    379.260108709724      0.018792241294      0.018792241294      0.018792241294
```

In the strongest row the mean of xx, yy and zz is 71.7, so before any further broadening σ = 379.1 eV × (71.7/6000) × 660 Å³/(ħc = 1973.3 eV Å) = 151 Mb, as 1 Å² is 100 Mb. The table's scale differs from the bands' by a constant, and on theirs that row is at -5.60 eV.

With the PAW file's arbitrary constant, the hole changes the energy by (-367.930) − (-291.368) = -76.562 eV, and the lowest empty level is at -5.611 eV. So on the scale with that constant, which isn't the photon's energy, the transitions begin at -82.173 eV. This site stands for N1.

### YbSe, a competing phase

Within 0.02 Å its space group is Fm-3m, and its cell of 2 atoms has these vectors in Å, which fix x, y and z: a₁ = (0.0000, 2.8907, 2.8907); a₂ = (2.8907, 0.0000, 2.8907); a₃ = (2.8907, 2.8907, 0.0000). Each atom's number in VASP's tables for this cell (a supercell has its own), its site and its fractional coordinates are:

```
  1 Se1   0.00000 0.00000 0.00000
  2 Yb1   0.50000 0.50000 0.50000
```

| Site | Atoms in the cell | Neighbours (within 1.2 times either atom's nearest, as they are or scaled by covalent radii, with no atom but hydrogen between; a cation among anions lists only those) |
| --- | --- | --- |
| Se1 | 1 | 6 Yb at 2.89 Å |
| Yb1 | 1 | 6 Se at 2.89 Å; 12 Yb at 4.09 Å |

Its holes are made in a supercell of 26 atoms, in which a hole's images lie at least 9.1 Å away. It is taken as a metal, so the electron stays in the cell.

A hole in Se1's 1s shell, on a 4×4×4 mesh. The settings with the hole are below, and then the last cycles without it and with it.

```
ENCUT = 450
LREAL = Auto
NBANDS = 103
ISMEAR = 0
SIGMA = 0.1
METAGGA = R2SCAN
ICORELEVEL = 2
CLNT = 1
CLN = 1
CLL = 0
CLZ = 1
NELECT = 183.0

       N       E                     dE             d eps       ncg     rms          rms(c)
DAV:   6    -0.685059818719E+03   -0.68348E-04   -0.19417E-04  3345   0.428E-02    0.644E-02
DAV:   7    -0.685059804099E+03    0.14620E-04   -0.34132E-05  2025   0.229E-02
   1 F= -.68505980E+03 E0= -.68505980E+03  d E =-.150484E-10
the core state eigenenergies are
   1-  1s -12568.9262  2s  -1623.0056  2p  -1430.8973  3s   -215.0749  3p   -153.7660
       3d    -52.0327

       N       E                     dE             d eps       ncg     rms          rms(c)
DAV:  11    -0.377029682083E+03   -0.31241E-04   -0.79975E-05  2925   0.236E-02    0.269E-02
DAV:  12    -0.377029667201E+03    0.14882E-04   -0.10037E-04  2520   0.206E-02
   1 F= -.37702967E+03 E0= -.37701641E+03  d E =-.265155E-01
```

The transitions use 480 bands on a 5×5×5 mesh, and are amplified 6e+06 times. These are VASP's rows round the strongest, with the energy in eV on its own scale and ε₂ along xx, yy and zz, cut of the off-diagonal columns, which aren't used:

```
  12515.994612166303      1.599067223352      1.599067223352      1.599067223352
  12516.018980334171      2.176899832477      2.176899832477      2.176899832477
  12516.043348502037      2.682033898767      2.682033898767      2.682033898767
  12516.067716669904      3.195361123006      3.195361123006      3.195361123006
  12516.092084837772      3.846848906347      3.846848906347      3.846848906347
  12516.116453005639      4.440831250539      4.440831250539      4.440831250539
  12516.140821173505      4.575897445445      4.575897445445      4.575897445445
  12516.165189341373      4.129307741137      4.129307741137      4.129307741137
  12516.189557509240      3.341155964099      3.341155964099      3.341155964099
  12516.213925677106      2.569511627394      2.569511627394      2.569511627394
  12516.238293844974      2.111905345076      2.111905345076      2.111905345076
  12516.262662012841      1.984436847995      1.984436847995      1.984436847995
  12516.287030180709      1.887194524549      1.887194524549      1.887194524549
```

In the strongest row the mean of xx, yy and zz is 4.58, so before any further broadening σ = 12516.1 eV × (4.58/6e+06) × 628 Å³/(ħc = 1973.3 eV Å) = 0.304 Mb, as 1 Å² is 100 Mb. The table's scale differs from the bands' by a constant, and on theirs that row is at 12.60 eV.

With the PAW file's arbitrary constant, the hole changes the energy by (-377.016) − (-685.060) = 308.043 eV, and the lowest empty level is at 4.431 eV, with the Fermi level at 4.438. So on the scale with that constant, which isn't the photon's energy, the transitions begin at 308.037 eV. This site stands for Se1.

### Pb, a competing phase

Within 0.02 Å its space group is Fm-3m, and its cell of 1 atom has these vectors in Å, which fix x, y and z: a₁ = (0.0000, 2.4837, 2.4837); a₂ = (2.4837, 0.0000, 2.4837); a₃ = (2.4837, 2.4837, 0.0000). Each atom's number in VASP's tables for this cell (a supercell has its own), its site and its fractional coordinates are:

```
  1 Pb1   0.00000 0.00000 0.00000
```

| Site | Atoms in the cell | Neighbours (within 1.2 times either atom's nearest, as they are or scaled by covalent radii, with no atom but hydrogen between; a cation among anions lists only those) |
| --- | --- | --- |
| Pb1 | 1 | 12 Pb at 3.51 Å |

Its holes are made in a supercell of 27 atoms, in which a hole's images lie at least 10.5 Å away. It has no gap, so the electron stays in the cell, at the Fermi level.

### The spectra

Each is the mean over directions and sites, broadened by a Gaussian of 0.7 eV and a Lorentzian of 0.4 eV. Energies are counted from where the reference's curve first reaches half its greatest height. Two crystals' maxima need not be the same features. So the reference's whole curve is moved, in steps of 0.01 eV up to 4 either way, and scaled, until it fits the other best by least squares, leaving out the last 4 eV. The misfit is the root mean square of what is left, as a share of the curve's own, and the shift is given only where that is under 15%. Transitions are kept up to 20 eV above the lowest empty level, or until bands run out, so an edge with weak low states ends soon after its main peak. A charged cell's images would raise a tightly bound final state by their energy and lower a free one by as much, so they aren't corrected for. The error bar is the largest of the difference between two crystals' image energies, the fit's own uncertainty, taken as half the range of shifts whose misfit is within a tenth of the best, and the spectra's step of 0.05 eV. Yb's edge in Yb4Pb3Se3N12 wasn't calculated. Pb's edge in Yb4Pb3Se3N12 wasn't calculated. In S42 these sites' edges stand in for their element's other sites: N3, N6 and N12 (of 12 sites); Se1 and Se2 (of 3 sites).

#### N

The curves' zero, the half height of N2's, lies at -82.64 eV on the scale with the file's constant. The cross-sections are in Mb per atom.

| Energy (eV) | Yb4Pb3Se3N12 (S42) | N2 |
| --- | --- | --- |
| -5.65 | 0 | 0 |
| -5.40 | 0 | 0.0194 |
| -5.15 | 0 | 0.0264 |
| -4.90 | 0 | 0.0307 |
| -4.65 | 0 | 0.0341 |
| -4.40 | 0 | 0.0378 |
| -4.15 | 0 | 0.0421 |
| -3.90 | 0 | 0.0471 |
| -3.65 | 0.00875 | 0.0531 |
| -3.40 | 0.0125 | 0.0603 |
| -3.15 | 0.0195 | 0.0691 |
| -2.90 | 0.031 | 0.08 |
| -2.65 | 0.0462 | 0.0938 |
| -2.40 | 0.0756 | 0.111 |
| -2.15 | 0.104 | 0.135 |
| -1.90 | 0.141 | 0.166 |
| -1.65 | 0.177 | 0.21 |
| -1.40 | 0.2 | 0.276 |
| -1.15 | 0.216 | 0.378 |
| -0.90 | 0.244 | 0.557 |
| -0.65 | 0.285 | 0.922 |
| -0.40 | 0.325 | 1.8 |
| -0.15 | 0.346 | 3.93 |
| +0.10 | 0.34 | 7.73 |
| +0.35 | 0.32 | 11.2 |
| +0.60 | 0.313 | 10.9 |
| +0.85 | 0.322 | 7.1 |
| +1.10 | 0.344 | 3.5 |
| +1.35 | 0.382 | 1.61 |
| +1.60 | 0.446 | 0.847 |
| +1.85 | 0.545 | 0.523 |
| +2.10 | 0.697 | 0.36 |
| +2.35 | 0.963 | 0.264 |
| +2.60 | 1.56 | 0.203 |
| +2.85 | 2.94 | 0.161 |
| +3.10 | 5.21 | 0.131 |
| +3.35 | 6.99 | 0.109 |
| +3.60 | 6.44 | 0.0918 |
| +3.85 | 4.19 | 0.0786 |
| +4.10 | 2.23 | 0.0681 |
| +4.35 | 1.23 | 0.0596 |
| +4.60 | 0.803 | 0.0527 |
| +4.85 | 0.63 | 0.0469 |
| +5.10 | 0.572 | 0.0422 |
| +5.35 | 0.566 | 0.0383 |
| +5.60 | 0.567 | 0.035 |
| +5.85 | 0.552 | 0.0319 |
| +6.10 | 0.535 | 0.0277 |
| +6.35 | 0.539 | 0.0211 |
| +6.60 | 0.556 | 0 |
| +6.85 | 0.559 | 0 |
| +7.10 | 0.536 | 0.0137 |
| +7.35 | 0.484 | 0.0267 |
| +7.60 | 0.423 | 0.0474 |
| +7.85 | 0.383 | 0.0676 |
| +8.10 | 0.373 | 0.0742 |
| +8.35 | 0.379 | 0.0645 |
| +8.60 | 0.381 | 0.0475 |
| +8.85 | 0.373 | 0.033 |
| +9.10 | 0.361 | 0.0239 |
| +9.35 | 0.353 | 0.0196 |
| +9.60 | 0.351 | 0.019 |
| +9.85 | 0.372 | 0.0211 |
| +10.10 | 0.405 | 0.026 |
| +10.35 | 0.436 | 0.0359 |
| +10.60 | 0.453 | 0.0566 |
| +10.85 | 0.453 | 0.0944 |
| +11.10 | 0.45 | 0.138 |
| +11.35 | 0.455 | 0.164 |
| +11.60 | 0.474 | 0.184 |
| +11.85 | 0.503 | 0.252 |
| +12.10 | 0.531 | 0.385 |
| +12.35 | 0.55 | 0.518 |
| +12.60 | 0.557 | 0.565 |
| +12.85 | 0.553 | 0.56 |
| +13.10 | 0.538 | 0.582 |
| +13.35 | 0.514 | 0.633 |
| +13.60 | 0.486 | 0.681 |
| +13.85 | 0.462 | 0.738 |
| +14.10 | 0.449 | 0.815 |
| +14.35 | 0.45 | 0.908 |
| +14.60 | 0.461 | 1.02 |
| +14.85 | 0.476 | 1.11 |
| +15.10 | 0.487 | 1.12 |
| +15.35 | 0.489 | 1.08 |
| +15.60 | 0.483 | 1.06 |
| +15.85 | 0.474 | 1.07 |
| +16.10 | 0.471 | 1.06 |
| +16.35 |  | 1.06 |
| +16.60 |  | 1.07 |
| +16.85 |  | 1.09 |
| +17.10 |  | 1.16 |
| +17.35 |  | 1.31 |
| +17.60 |  | 1.51 |
| +17.85 |  | 1.7 |
| +18.10 |  | 1.87 |
| +18.35 |  | 2.01 |
| +18.60 |  | 2.05 |
| +18.85 |  | 1.96 |
| +19.10 |  | 1.76 |

#### Se

The curves' zero, the half height of YbSe's, lies at 311.86 eV on the scale with the file's constant. The cross-sections are in Mb per atom.

| Energy (eV) | Yb4Pb3Se3N12 (S42) | YbSe |
| --- | --- | --- |
| -8.10 | 0.000172 | 0 |
| -7.85 | 0.000213 | 0 |
| -7.60 | 0.000257 | 0 |
| -7.35 | 0.000308 | 0 |
| -7.10 | 0.000368 | 0.0000771 |
| -6.85 | 0.00044 | 0.0000968 |
| -6.60 | 0.000527 | 0.000119 |
| -6.35 | 0.000636 | 0.000147 |
| -6.10 | 0.000788 | 0.000184 |
| -5.85 | 0.00102 | 0.000228 |
| -5.60 | 0.00141 | 0.000285 |
| -5.35 | 0.00206 | 0.000352 |
| -5.10 | 0.00311 | 0.000434 |
| -4.85 | 0.00477 | 0.000548 |
| -4.60 | 0.00721 | 0.000721 |
| -4.35 | 0.0104 | 0.00101 |
| -4.10 | 0.0141 | 0.00146 |
| -3.85 | 0.0182 | 0.00212 |
| -3.60 | 0.0223 | 0.00302 |
| -3.35 | 0.0258 | 0.00419 |
| -3.10 | 0.0285 | 0.00558 |
| -2.85 | 0.0305 | 0.00725 |
| -2.60 | 0.0325 | 0.00946 |
| -2.35 | 0.0345 | 0.0122 |
| -2.10 | 0.0357 | 0.0148 |
| -1.85 | 0.0354 | 0.017 |
| -1.60 | 0.0342 | 0.0193 |
| -1.35 | 0.0324 | 0.0216 |
| -1.10 | 0.0303 | 0.0234 |
| -0.85 | 0.0276 | 0.0252 |
| -0.60 | 0.0247 | 0.0281 |
| -0.35 | 0.0222 | 0.0322 |
| -0.10 | 0.0204 | 0.0361 |
| +0.15 | 0.0192 | 0.0386 |
| +0.40 | 0.0186 | 0.0391 |
| +0.65 | 0.0185 | 0.0381 |
| +0.90 | 0.019 | 0.0365 |
| +1.15 | 0.02 | 0.0342 |
| +1.40 | 0.0205 | 0.0307 |
| +1.65 | 0.0194 | 0.0267 |
| +1.90 | 0.0173 | 0.0236 |
| +2.15 | 0.0158 | 0.0223 |
| +2.40 | 0.0159 | 0.0227 |
| +2.65 | 0.0172 | 0.0238 |
| +2.90 | 0.0187 | 0.0241 |
| +3.15 | 0.02 | 0.0237 |
| +3.40 | 0.0205 | 0.0247 |
| +3.65 | 0.0201 | 0.031 |
| +3.90 | 0.0195 | 0.0464 |
| +4.15 | 0.019 | 0.066 |
| +4.40 | 0.0188 | 0.0743 |
| +4.65 | 0.0184 | 0.0633 |
| +4.90 | 0.0178 | 0.0445 |
| +5.15 | 0.0174 | 0.0302 |
| +5.40 | 0.0174 | 0.0223 |
| +5.65 | 0.0177 | 0.0184 |
| +5.90 | 0.018 | 0.0169 |
| +6.15 | 0.0185 | 0.0165 |
| +6.40 | 0.019 | 0.0161 |
| +6.65 | 0.0192 | 0.0151 |
| +6.90 | 0.0192 | 0.0133 |
| +7.15 | 0.0189 | 0.0113 |
| +7.40 | 0.0185 | 0.00948 |
| +7.65 | 0.0183 | 0.00823 |
| +7.90 | 0.0181 | 0.00782 |
| +8.15 | 0.0181 | 0.00802 |
| +8.40 | 0.0179 | 0.0087 |
| +8.65 | 0.0178 | 0.0102 |
| +8.90 | 0.0177 | 0.0129 |
| +9.15 | 0.0173 | 0.0162 |
| +9.40 | 0.0169 | 0.0187 |
| +9.65 | 0.0166 | 0.0191 |
| +9.90 | 0.0167 | 0.0176 |
| +10.15 | 0.017 | 0.0155 |
| +10.40 | 0.0172 | 0.014 |
| +10.65 | 0.0169 | 0.0139 |
| +10.90 | 0.0165 | 0.015 |
| +11.15 | 0.0162 | 0.0165 |
| +11.40 | 0.0162 | 0.0172 |
| +11.65 | 0.0167 | 0.0167 |
| +11.90 | 0.0174 | 0.0155 |
| +12.15 | 0.0183 | 0.0145 |
| +12.40 | 0.0189 | 0.0144 |
| +12.65 | 0.0192 | 0.0152 |
| +12.90 | 0.0194 | 0.0165 |
| +13.15 | 0.0198 | 0.0182 |
| +13.40 | 0.0203 | 0.0201 |
| +13.65 | 0.0207 | 0.0217 |
| +13.90 |  | 0.0226 |
| +14.15 |  | 0.0228 |
| +14.40 |  | 0.023 |
| +14.65 |  | 0.0232 |
| +14.90 |  | 0.023 |

| Element | Phase | Reference | Up to five most prominent maxima, in eV (height in Mb) | Misfit to the reference (%) | Shift that aligns them (eV) |
| --- | --- | --- | --- | --- | --- |
| N | Yb4Pb3Se3N12 (S42) | N2 | +3.4 (7.09) | 23.3 | shapes differ |
| N | N2 | N2 | +0.5 (11.6), +18.5 (2.05) | the reference |  |
| Se | Yb4Pb3Se3N12 (S42) | YbSe | -2.0 (0.0357), +1.4 (0.0205), +3.4 (0.0205), +6.8 (0.0192) | 46.8 | shapes differ |
| Se | YbSe | YbSe | +0.4 (0.0391), +4.4 (0.0743), +9.5 (0.0192), +11.4 (0.0172) | the reference |  |

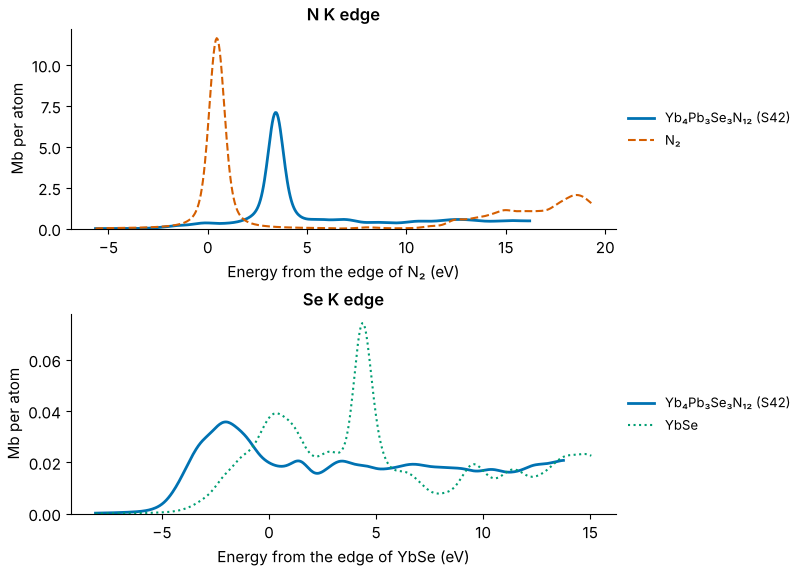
The K edges of a powder of Yb4Pb3Se3N12 (S42) and of its competing phases, with a whole core hole, in r²SCAN. Lines are broadened by a Gaussian of 0.7 eV and a Lorentzian of 0.4 eV. The hole's lifetime isn't included, and would blur a heavy element's edge much more.

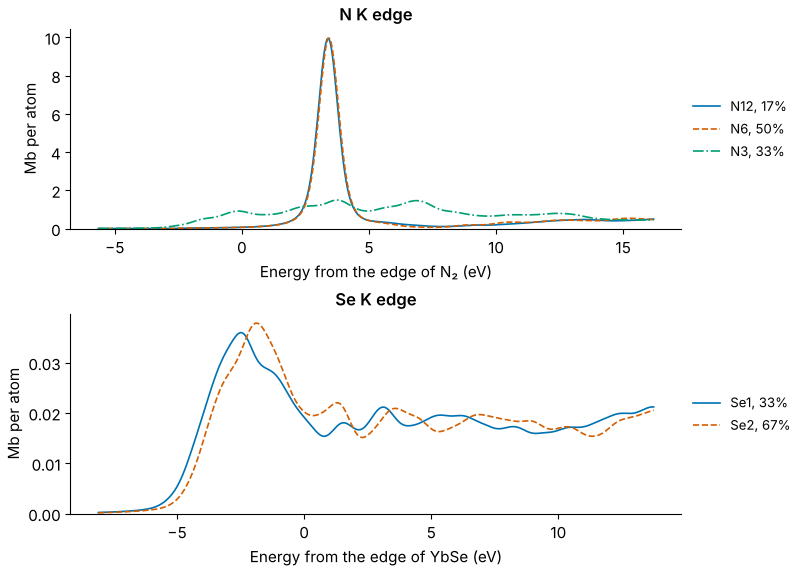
The K edges of single sites of Yb4Pb3Se3N12 (S42), each with the share of the element's atoms that it stands for.

Each is the whole time from the start to the converged result. Like runs can differ several times over from one machine to another.

```
```

